# Simulated properties of Ge2Bi3Sb3F32, polymorph S4

The nominal charges in Ge2Bi3Sb3F32 are Ge +4, Bi +3, Sb +5 and F -1. A structure search gave the polymorphs and their orderings their names. “The learned potential” is the interatomic potential of that search. Our DFT code, like VASP, is a plane-wave DFT code. These logs supplement a report on the compound, whose other calculations supply the inputs that aren't derived here.

S4, an ordered state, as relaxed in r²SCAN+rVV10 with no U, in fractional coordinates:
P1; a 8.096, b 8.566, c 9.272, α 81.5, β 66.7, γ 81.8
Ge 0.251 0.114 0.340
Ge 0.872 0.261 0.993
Bi 0.888 0.424 0.621
Bi 0.751 0.112 0.372
Bi 0.385 0.298 0.969
Sb 0.415 0.563 0.533
Sb 0.051 0.695 0.168
Sb 0.675 0.880 0.759
F 0.847 0.667 0.135
F 0.839 0.068 0.106
F 0.774 0.885 0.908
F 0.626 0.282 0.055
F 0.511 0.389 0.409
F 0.461 0.101 0.366
F 0.184 0.541 0.529
F 0.285 0.316 0.236
F 0.614 0.432 0.807
F 0.045 0.138 0.291
F 0.358 0.398 0.710
F 0.834 0.698 0.675
F 0.122 0.856 0.003
F 0.187 0.532 0.026
F 0.369 0.057 0.139
F 0.111 0.224 0.951
F 0.901 0.453 0.887
F 0.254 0.702 0.214
F 0.580 0.907 0.597
F 0.908 0.844 0.322
F 0.533 0.082 0.818
F 0.492 0.756 0.891
F 0.202 0.928 0.432
F 0.646 0.580 0.542
F 0.833 0.330 0.181
F 0.855 0.000 0.600
F 0.483 0.708 0.354
F 0.755 0.282 0.530
F 0.127 0.216 0.513
F 0.305 0.710 0.680
F 0.891 0.194 0.811
F 0.983 0.527 0.341
Ge has 6 F at 1.71–1.87 Å; Bi has 8 or 9 F at 2.18–2.58 Å; Sb has 6 F at 1.85–1.97 Å.
By those neighbours, no two Ge share an anion; the Bi polyhedra share corners with one another and form isolated groups; no two Sb share an anion. All the bonds between cations and anions together form a three-dimensional network.

A calculation below may use another cell or other axes, or relax the structure again.

## Charges and bonding of Ge2Bi3Sb3F32 in polymorph S4

It is one ordered structure, in space group P1.

Bader's analysis divides space at the surfaces across which the electron density has no gradient, so that each nucleus has a basin. The basins were found in the density of all electrons, rebuilt from the projector-augmented waves, with the weights of Yu and Trinkle in critic2. The smooth valence density was then added up in them, since a grid can't resolve the cusps at the nuclei.

The cell has 40 atoms, and these vectors in Å, which fix the axes x, y and z and all fractional coordinates: a₁ = (8.0932, -0.2036, -0.0217); a₂ = (1.4299, 8.4458, 0.0836); a₃ = (3.7043, 0.6819, 8.4722). The density is that of r²SCAN+rVV10 in VASP at 600 eV, on a 3×3×3 mesh of k-points, and is tabulated on a grid of 120×128×144 points.

```
       N       E                     dE             d eps       ncg     rms          rms(c)
DAV:   1    -0.468466583237E+03   -0.46847E+03   -0.73760E+00 10656   0.354E+01    0.334E+00
DAV:   2    -0.468503072150E+03   -0.36489E-01   -0.16019E+00 11632   0.163E+01    0.217E+00
DAV:   3    -0.468524458418E+03   -0.21386E-01   -0.32704E-01 11664   0.621E+00    0.159E+00
DAV:   4    -0.468530141886E+03   -0.56835E-02   -0.78697E-02 11216   0.436E+00    0.105E+00
DAV:   5    -0.468532943271E+03   -0.28014E-02   -0.28423E-02 10784   0.225E+00    0.307E-01
DAV:   6    -0.468534657726E+03   -0.17145E-02   -0.18330E-02 11760   0.127E+00    0.363E-01
DAV:   7    -0.468534911065E+03   -0.25334E-03   -0.29989E-03 11712   0.453E-01    0.355E-01
DAV:   8    -0.468534978765E+03   -0.67700E-04   -0.11374E-03 10712   0.393E-01    0.513E-01
DAV:   9    -0.468534986255E+03   -0.74897E-05   -0.35450E-04  8088   0.353E-01    0.104E-01
DAV:  10    -0.468535043170E+03   -0.56915E-04   -0.30152E-04  9720   0.123E-01    0.585E-02
DAV:  11    -0.468535042675E+03    0.49520E-06   -0.48722E-05  5904   0.779E-02
   1 F= -.46853504E+03 E0= -.46853504E+03  d E =-.299209E-55
```

This is critic2's table, with the atoms in order of atomic number. Volumes are in bohr³, each of 0.14818 Å³. The last column has the valence electrons in each basin, and the columns cp, ncp and mult, which label the sites, aren't used. Nor are Pop and Lap, the sums of the whole density and its Laplacian, which the cusps spoil.

```
* Integrated atomic properties
# Integrable properties 1 to 4
# Id   cp   ncp   Name  Z   mult     Volume            Pop             Lap          electrons
  1    1    1      F    9   --   1.19751675E+02  9.60746121E+00  4.14357871E+00  7.65359096E+00
  2    2    2      F    9   --   9.31219377E+01  9.68624380E+00 -6.36525623E-01  7.71471912E+00
  3    3    3      F    9   --   1.28519187E+02  9.63760905E+00 -6.56513266E-01  7.65284597E+00
  4    4    4      F    9   --   9.68422567E+01  9.93162171E+00  4.71857924E+00  7.74014888E+00
  5    5    5      F    9   --   1.03872018E+02  9.71881401E+00  4.24970345E-01  7.70331412E+00
  6    6    6      F    9   --   1.05297488E+02  9.78258942E+00 -1.27561463E+01  7.74431944E+00
  7    7    7      F    9   --   1.01448877E+02  9.75339994E+00 -6.83852479E+00  7.72634219E+00
  8    8    8      F    9   --   8.99676317E+01  9.69315568E+00  4.99125313E-01  7.72096097E+00
  9    9    9      F    9   --   8.98980596E+01  9.71341108E+00 -5.53521873E-01  7.73508384E+00
  10   10   10     F    9   --   8.55617379E+01  9.71781369E+00  1.06471775E+00  7.74582791E+00
  11   11   11     F    9   --   1.05554839E+02  9.89734937E+00 -3.89246647E-01  7.73096544E+00
  12   12   12     F    9   --   1.01142389E+02  9.71942223E+00  4.77719957E-01  7.71805402E+00
  13   13   13     F    9   --   1.26328995E+02  9.60374828E+00 -5.85901866E-02  7.66419225E+00
  14   14   14     F    9   --   1.01858209E+02  9.74348273E+00 -9.70683787E-02  7.73195999E+00
  15   15   15     F    9   --   1.06225947E+02  9.70684241E+00 -3.75412489E-01  7.72294143E+00
  16   16   16     F    9   --   1.09589557E+02  9.73920658E+00 -1.14911753E+00  7.73984366E+00
  17   17   17     F    9   --   1.10371481E+02  9.85127213E+00  1.67301636E+00  7.71998015E+00
  18   18   18     F    9   --   1.14987329E+02  9.65000019E+00 -5.39290575E+00  7.65836399E+00
  19   19   19     F    9   --   1.08950306E+02  9.70023504E+00  4.34305864E-01  7.70502080E+00
  20   20   20     F    9   --   1.00347109E+02  9.77317657E+00 -4.77484005E-01  7.73048106E+00
  21   21   21     F    9   --   1.06864722E+02  9.71606505E+00  1.98582457E-01  7.73567065E+00
  22   22   22     F    9   --   1.20549595E+02  9.69844137E+00 -1.95002198E-01  7.65658886E+00
  23   23   23     F    9   --   1.11643565E+02  9.67738485E+00  7.12778622E-02  7.68917599E+00
  24   24   24     F    9   --   8.79739063E+01  9.69216752E+00 -3.06422101E+00  7.72343867E+00
  25   25   25     F    9   --   9.12645791E+01  9.76509082E+00 -5.94102283E-01  7.71617224E+00
  26   26   26     F    9   --   8.98196226E+01  9.70719577E+00 -3.55539725E-01  7.69859154E+00
  27   27   27     F    9   --   1.21841286E+02  9.67162634E+00 -4.93653207E-02  7.65606345E+00
  28   28   28     F    9   --   8.72542717E+01  9.75729827E+00  1.82715970E-01  7.73955384E+00
  29   29   29     F    9   --   1.07539467E+02  9.76515091E+00 -1.29242812E-01  7.73689581E+00
  30   30   30     F    9   --   1.31571964E+02  9.65403792E+00 -1.33857910E-01  7.66563652E+00
  31   31   31     F    9   --   1.02275993E+02  9.76726013E+00  1.02913752E+00  7.72444170E+00
  32   32   32     F    9   --   9.19778342E+01  9.71409442E+00  5.37404743E-01  7.72537528E+00
  33   33   33     Ge   32  --   3.78964813E+01  2.84797923E+01  2.77819280E+00  1.12084199E+01
  34   34   34     Ge   32  --   3.76546957E+01  2.79659593E+01 -1.17221765E+00  1.12112323E+01
  35   35   35     Sb   51  --   5.67311111E+01  4.64571873E+01  9.89499949E+00  1.16459331E+01
  36   36   36     Sb   51  --   5.70710464E+01  4.79707325E+01  1.51118387E+00  1.16538342E+01
  37   37   37     Sb   51  --   5.72512973E+01  4.59335299E+01  3.65348971E-01  1.16491580E+01
  38   38   38     Bi   83  --   1.05707390E+02  7.53640791E+01 -1.35050100E+00  1.46307291E+01
  39   39   39     Bi   83  --   1.11772310E+02  7.69084814E+01  9.77519858E+00  1.46414235E+01
  40   40   40     Bi   83  --   1.11260795E+02  7.82465245E+01 -3.35494908E+00  1.46327097E+01
------------------------------------------------------------------------------------------------
  Sum                            3.92555896E+03  7.38538955E+02 -8.15791878E-13  3.48000001E+02
```

critic2 took 7.4 s, reading the grids included, with 16 threads (Intel(R) Xeon(R) Processor @ 2.80GHz).

The basins hold 348.000 of the cell's 348 valence electrons, and fill 581.71 of its 581.71 Å³. An atom's charge is the valence count that the calculation gives it, less the electrons N in its basin. Its radius is that of a sphere of the basin's volume.

| Site | Atoms | Fractional position | Valence | N | Charge (e) | Volume (Å³) | Radius (Å) |
| --- | --- | --- | --- | --- | --- | --- | --- |
| Ge1 | 1 | 0.251 0.114 0.340 | 14 | 11.208 | +2.792 | 5.62 | 1.10 |
| Ge2 | 1 | 0.872 0.261 0.993 | 14 | 11.211 | +2.789 | 5.58 | 1.10 |
| Bi1 | 1 | 0.888 0.424 0.621 | 17 | 14.631 | +2.369 | 15.66 | 1.55 |
| Bi2 | 1 | 0.751 0.112 0.372 | 17 | 14.641 | +2.359 | 16.56 | 1.58 |
| Bi3 | 1 | 0.385 0.298 0.969 | 17 | 14.633 | +2.367 | 16.49 | 1.58 |
| Sb1 | 1 | 0.415 0.563 0.533 | 15 | 11.646 | +3.354 | 8.41 | 1.26 |
| Sb2 | 1 | 0.051 0.695 0.168 | 15 | 11.654 | +3.346 | 8.46 | 1.26 |
| Sb3 | 1 | 0.675 0.880 0.759 | 15 | 11.649 | +3.351 | 8.48 | 1.27 |
| F1 | 1 | 0.847 0.667 0.135 | 7 | 7.654 | -0.654 | 17.75 | 1.62 |
| F2 | 1 | 0.839 0.068 0.106 | 7 | 7.715 | -0.715 | 13.80 | 1.49 |
| F3 | 1 | 0.774 0.885 0.908 | 7 | 7.653 | -0.653 | 19.04 | 1.66 |
| F4 | 1 | 0.626 0.282 0.055 | 7 | 7.740 | -0.740 | 14.35 | 1.51 |
| F5 | 1 | 0.511 0.389 0.409 | 7 | 7.703 | -0.703 | 15.39 | 1.54 |
| F6 | 1 | 0.461 0.101 0.366 | 7 | 7.744 | -0.744 | 15.60 | 1.55 |
| F7 | 1 | 0.184 0.541 0.529 | 7 | 7.726 | -0.726 | 15.03 | 1.53 |
| F8 | 1 | 0.285 0.316 0.236 | 7 | 7.721 | -0.721 | 13.33 | 1.47 |
| F9 | 1 | 0.614 0.432 0.807 | 7 | 7.735 | -0.735 | 13.32 | 1.47 |
| F10 | 1 | 0.045 0.138 0.291 | 7 | 7.746 | -0.746 | 12.68 | 1.45 |
| F11 | 1 | 0.358 0.398 0.710 | 7 | 7.731 | -0.731 | 15.64 | 1.55 |
| F12 | 1 | 0.834 0.698 0.675 | 7 | 7.718 | -0.718 | 14.99 | 1.53 |
| F13 | 1 | 0.122 0.856 0.003 | 7 | 7.664 | -0.664 | 18.72 | 1.65 |
| F14 | 1 | 0.187 0.532 0.026 | 7 | 7.732 | -0.732 | 15.09 | 1.53 |
| F15 | 1 | 0.369 0.057 0.139 | 7 | 7.723 | -0.723 | 15.74 | 1.55 |
| F16 | 1 | 0.111 0.224 0.951 | 7 | 7.740 | -0.740 | 16.24 | 1.57 |
| F17 | 1 | 0.901 0.453 0.887 | 7 | 7.720 | -0.720 | 16.36 | 1.57 |
| F18 | 1 | 0.254 0.702 0.214 | 7 | 7.658 | -0.658 | 17.04 | 1.60 |
| F19 | 1 | 0.580 0.907 0.597 | 7 | 7.705 | -0.705 | 16.14 | 1.57 |
| F20 | 1 | 0.908 0.844 0.322 | 7 | 7.731 | -0.731 | 14.87 | 1.53 |
| F21 | 1 | 0.533 0.082 0.818 | 7 | 7.736 | -0.736 | 15.84 | 1.56 |
| F22 | 1 | 0.492 0.756 0.891 | 7 | 7.657 | -0.657 | 17.86 | 1.62 |
| F23 | 1 | 0.202 0.928 0.432 | 7 | 7.689 | -0.689 | 16.54 | 1.58 |
| F24 | 1 | 0.646 0.580 0.542 | 7 | 7.723 | -0.723 | 13.04 | 1.46 |
| F25 | 1 | 0.833 0.330 0.181 | 7 | 7.716 | -0.716 | 13.52 | 1.48 |
| F26 | 1 | 0.855 0.000 0.600 | 7 | 7.699 | -0.699 | 13.31 | 1.47 |
| F27 | 1 | 0.483 0.708 0.354 | 7 | 7.656 | -0.656 | 18.05 | 1.63 |
| F28 | 1 | 0.755 0.281 0.530 | 7 | 7.740 | -0.740 | 12.93 | 1.46 |
| F29 | 1 | 0.127 0.216 0.513 | 7 | 7.737 | -0.737 | 15.94 | 1.56 |
| F30 | 1 | 0.305 0.710 0.680 | 7 | 7.666 | -0.666 | 19.50 | 1.67 |
| F31 | 1 | 0.891 0.194 0.811 | 7 | 7.724 | -0.724 | 15.16 | 1.54 |
| F32 | 1 | 0.983 0.527 0.341 | 7 | 7.725 | -0.725 | 13.63 | 1.48 |

For an error bar the charges were found again in r²SCAN with lighter settings: 500 eV, a 2×1×1 mesh, a grid of 96×108×120 points and no rVV10.

```
* Integrated atomic properties
# Integrable properties 1 to 4
# Id   cp   ncp   Name  Z   mult     Volume            Pop             Lap          electrons
  1    1    1      F    9   --   1.19915903E+02  9.68767842E+00  1.09277591E+01  7.65257011E+00
  2    2    2      F    9   --   9.30860713E+01  9.60654349E+00 -1.74673656E+00  7.71571880E+00
  3    3    3      F    9   --   1.28379589E+02  9.62734057E+00  2.95981624E+00  7.65209497E+00
  4    4    4      F    9   --   9.60131209E+01  9.66070672E+00  8.19160298E+00  7.73853639E+00
  5    5    5      F    9   --   1.03775580E+02  1.01708252E+01 -2.71764673E-01  7.70286405E+00
  6    6    6      F    9   --   1.04834122E+02  9.91483534E+00 -4.88190488E+00  7.74402148E+00
  7    7    7      F    9   --   1.00933783E+02  9.60434861E+00  1.17471619E+01  7.72509274E+00
  8    8    8      F    9   --   8.99578338E+01  9.65486713E+00 -1.75678271E+00  7.72281666E+00
  9    9    9      F    9   --   8.98438093E+01  9.76171238E+00  9.43853991E-01  7.73575076E+00
  10   10   10     F    9   --   8.53216933E+01  9.85030629E+00 -9.97202879E+00  7.74530390E+00
  11   11   11     F    9   --   1.04535396E+02  9.70387827E+00 -1.97082601E+00  7.73107255E+00
  12   12   12     F    9   --   1.01364657E+02  9.77200160E+00 -2.13387619E-01  7.71893254E+00
  13   13   13     F    9   --   1.25987719E+02  9.57304918E+00  4.15376212E-01  7.66495043E+00
  14   14   14     F    9   --   1.02056309E+02  9.71989958E+00 -5.14324246E-01  7.73340349E+00
  15   15   15     F    9   --   1.06507426E+02  9.68692103E+00  9.80694473E-02  7.72371361E+00
  16   16   16     F    9   --   1.08851768E+02  9.73725104E+00  8.48842633E+00  7.73865515E+00
  17   17   17     F    9   --   1.10464856E+02  9.66965934E+00  3.05671262E+00  7.72087080E+00
  18   18   18     F    9   --   1.15252871E+02  9.62860188E+00  1.52128115E+01  7.65782034E+00
  19   19   19     F    9   --   1.10377071E+02  9.66074320E+00  2.45607740E+01  7.70564728E+00
  20   20   20     F    9   --   1.00412285E+02  9.75569235E+00 -1.56350382E+00  7.73147474E+00
  21   21   21     F    9   --   1.06958508E+02  9.81943105E+00  3.76940488E-01  7.73667944E+00
  22   22   22     F    9   --   1.20225572E+02  9.66290074E+00  9.46581991E-01  7.65525136E+00
  23   23   23     F    9   --   1.11537140E+02  9.67716099E+00 -5.27646336E-01  7.68974320E+00
  24   24   24     F    9   --   8.78249719E+01  9.79804724E+00  5.55266349E+00  7.72301709E+00
  25   25   25     F    9   --   9.14234013E+01  9.71768172E+00  3.07744163E+00  7.71749055E+00
  26   26   26     F    9   --   8.97130831E+01  1.02562987E+01  7.40274846E-01  7.69779688E+00
  27   27   27     F    9   --   1.21503026E+02  9.53367518E+00 -5.28147360E-01  7.65608246E+00
  28   28   28     F    9   --   8.73308031E+01  9.61858041E+00 -3.14622770E-01  7.74175180E+00
  29   29   29     F    9   --   1.06878768E+02  9.67271683E+00 -1.73521534E-01  7.73712432E+00
  30   30   30     F    9   --   1.31569428E+02  9.59744369E+00 -1.19343777E+00  7.66616388E+00
  31   31   31     F    9   --   1.02529969E+02  9.70014956E+00  4.77093905E-01  7.72479872E+00
  32   32   32     F    9   --   9.19569352E+01  9.77493746E+00 -9.87784552E-02  7.72612367E+00
  33   33   33     Ge   32  --   3.78981729E+01  3.07154971E+01 -1.03681823E+00  1.12091359E+01
  34   34   34     Ge   32  --   3.76271537E+01  2.97074623E+01 -3.32904041E+00  1.12115881E+01
  35   35   35     Sb   51  --   5.69512527E+01  4.76642903E+01 -1.87433406E+01  1.16469951E+01
  36   36   36     Sb   51  --   5.73030393E+01  5.48034045E+01 -2.51829265E+01  1.16543240E+01
  37   37   37     Sb   51  --   5.74737980E+01  6.34762824E+01 -2.75812787E+01  1.16490957E+01
  38   38   38     Bi   83  --   1.05870965E+02  7.49978871E+01 -2.76182345E+00  1.46283504E+01
  39   39   39     Bi   83  --   1.11930962E+02  8.63516211E+01  1.88858428E+01  1.46387642E+01
  40   40   40     Bi   83  --   1.11178219E+02  8.16089398E+01 -1.21610706E+01  1.46280131E+01
  41    --   --    ??   --  --   7.26562336E-01  1.47007368E-04 -7.95590427E-02  1.48543520E-04
  42    --   --    ??   --  --   1.27536847E+00  2.67319036E-04 -5.59324147E-02  2.67584507E-04
------------------------------------------------------------------------------------------------
  Sum                            3.92555896E+03  7.80601684E+02 -1.69256276E-12  3.48000017E+02
```

critic2 took 3.3 s, reading the grids included, with 16 threads (AMD EPYC).

Then they were found with those settings in the hybrid HSE06.

```
       N       E                     dE             d eps       ncg     rms          rms(c)
DAV:   1    -0.240660455651E+03   -0.24066E+03   -0.32025E+00  1290   0.223E+01    0.274E+00
DAV:   2    -0.240744520693E+03   -0.84065E-01   -0.68425E-01  1500   0.440E+00    0.168E+00
DAV:   3    -0.240746361596E+03   -0.18409E-02   -0.26078E-02  1620   0.816E-01    0.120E+00
DAV:   4    -0.240745243227E+03    0.11184E-02   -0.99198E-04   720   0.362E-01    0.883E-01
DAV:   5    -0.240744680252E+03    0.56298E-03   -0.74577E-04   660   0.291E-01    0.653E-01
DAV:   6    -0.240744419220E+03    0.26103E-03   -0.53481E-04   600   0.258E-01    0.495E-01
DAV:   7    -0.240744303089E+03    0.11613E-03   -0.43099E-04   600   0.267E-01    0.372E-01
DAV:   8    -0.240744257709E+03    0.45380E-04   -0.34199E-04   600   0.242E-01    0.284E-01
DAV:   9    -0.240744250401E+03    0.73084E-05   -0.31125E-04   600   0.234E-01    0.215E-01
DAV:  10    -0.240744258294E+03   -0.78926E-05   -0.24216E-04   600   0.204E-01    0.166E-01
DAV:  11    -0.240744272850E+03   -0.14556E-04   -0.21151E-04   600   0.202E-01    0.128E-01
DAV:  12    -0.240744288279E+03   -0.15429E-04   -0.16498E-04   600   0.171E-01    0.100E-01
DAV:  13    -0.240744302879E+03   -0.14601E-04   -0.14123E-04   600   0.169E-01    0.786E-02
DAV:  14    -0.240744315126E+03   -0.12247E-04   -0.10730E-04   600   0.143E-01
   1 F= -.24074432E+03 E0= -.24074432E+03  d E =-.594181E-26
```

```
* Integrated atomic properties
# Integrable properties 1 to 4
# Id   cp   ncp   Name  Z   mult     Volume            Pop             Lap          electrons
  1    1    1      F    9   --   1.19979445E+02  9.69161102E+00  9.97540482E+00  7.65591913E+00
  2    2    2      F    9   --   9.32623568E+01  9.61538552E+00 -1.89428256E+00  7.72443613E+00
  3    3    3      F    9   --   1.28394952E+02  9.63131491E+00  1.22722298E+00  7.65545758E+00
  4    4    4      F    9   --   9.62333730E+01  9.66830952E+00  7.96455750E+00  7.74621468E+00
  5    5    5      F    9   --   1.03809533E+02  1.01753939E+01 -2.19027955E-01  7.70752499E+00
  6    6    6      F    9   --   1.04903436E+02  9.92234248E+00 -6.19679384E+00  7.75155588E+00
  7    7    7      F    9   --   1.00986787E+02  9.61019480E+00  1.14484503E+01  7.73071596E+00
  8    8    8      F    9   --   9.01823848E+01  9.66433646E+00 -1.76546422E+00  7.73222208E+00
  9    9    9      F    9   --   9.00730942E+01  9.77296284E+00  1.22944946E+00  7.74702206E+00
  10   10   10     F    9   --   8.55059522E+01  9.85764645E+00 -9.00984567E+00  7.75280930E+00
  11   11   11     F    9   --   1.04741783E+02  9.70983432E+00 -1.42808494E+00  7.73710986E+00
  12   12   12     F    9   --   1.01444675E+02  9.77732872E+00 -1.40920027E-01  7.72408005E+00
  13   13   13     F    9   --   1.26222309E+02  9.57718555E+00  2.83890282E-01  7.66835783E+00
  14   14   14     F    9   --   1.02190267E+02  9.72649024E+00 -6.53426648E-01  7.73981076E+00
  15   15   15     F    9   --   1.06804051E+02  9.69616971E+00  1.38919283E-01  7.73277999E+00
  16   16   16     F    9   --   1.09025176E+02  9.74505846E+00  9.38985686E+00  7.74656440E+00
  17   17   17     F    9   --   1.10787262E+02  9.67774779E+00  2.63499307E+00  7.72893429E+00
  18   18   18     F    9   --   1.15343775E+02  9.63254824E+00  1.45348618E+01  7.66122704E+00
  19   19   19     F    9   --   1.10651113E+02  9.66797393E+00  2.46838132E+01  7.71263259E+00
  20   20   20     F    9   --   1.00576225E+02  9.76172005E+00 -1.72249975E+00  7.73730447E+00
  21   21   21     F    9   --   1.07120863E+02  9.82544109E+00  8.53635063E-02  7.74281690E+00
  22   22   22     F    9   --   1.20353784E+02  9.66673655E+00  1.08591675E+00  7.65868586E+00
  23   23   23     F    9   --   1.11612014E+02  9.68337494E+00 -4.44293609E-01  7.69568936E+00
  24   24   24     F    9   --   8.79417869E+01  9.80312883E+00  5.18840449E+00  7.72807349E+00
  25   25   25     F    9   --   9.15925653E+01  9.72634899E+00  3.09540815E+00  7.72615311E+00
  26   26   26     F    9   --   8.97427933E+01  1.02620747E+01  7.73638484E-01  7.70355155E+00
  27   27   27     F    9   --   1.21745426E+02  9.53782167E+00 -4.35270630E-01  7.65954181E+00
  28   28   28     F    9   --   8.75509089E+01  9.62908437E+00 -5.21202324E-01  7.75227179E+00
  29   29   29     F    9   --   1.07131952E+02  9.68028007E+00 -1.24649259E-01  7.74470958E+00
  30   30   30     F    9   --   1.31880053E+02  9.60134985E+00 -1.02362636E+00  7.66945804E+00
  31   31   31     F    9   --   1.02704087E+02  9.70872324E+00  5.80110568E-01  7.73333278E+00
  32   32   32     F    9   --   9.20702644E+01  9.78094492E+00  1.84570134E-01  7.73205275E+00
  33   33   33     Ge   32  --   3.75144590E+01  3.06953928E+01 -1.52661390E+00  1.11891074E+01
  34   34   34     Ge   32  --   3.72480235E+01  2.96873490E+01 -3.17802566E+00  1.11916575E+01
  35   35   35     Sb   51  --   5.65525088E+01  4.76469771E+01 -1.82863752E+01  1.16304596E+01
  36   36   36     Sb   51  --   5.68955557E+01  5.47859784E+01 -2.36801882E+01  1.16375509E+01
  37   37   37     Sb   51  --   5.70272406E+01  6.34587290E+01 -2.60578590E+01  1.16323006E+01
  38   38   38     Bi   83  --   1.04928431E+02  7.49604222E+01 -2.54179291E+00  1.45917222E+01
  39   39   39     Bi   83  --   1.10805990E+02  8.63109783E+01  1.99761546E+01  1.45990833E+01
  40   40   40     Bi   83  --   1.09962478E+02  8.15687564E+01 -1.35395199E+01  1.45887241E+01
  41    --   --    ??   --  --   7.43234686E-01  1.37095385E-04 -7.27849252E-02  1.37344677E-04
  42    --   --    ??   --  --   1.31659352E+00  2.54243968E-04 -1.84386973E-02  2.57853122E-04
------------------------------------------------------------------------------------------------
  Sum                            3.92555896E+03  7.80601839E+02 -6.31712044E-12  3.48000017E+02
```

The error bar is the root of the sum of the squares of the two changes in each element's mean. It covers the settings and the choice between these two functionals, and not the choice of how to divide space.

| Element | First run (e) | Lighter settings (e) | HSE06 (e) | ± |
| --- | --- | --- | --- | --- |
| Ge | +2.790 | +2.790 | +2.810 | 0.020 |
| Bi | +2.365 | +2.368 | +2.407 | 0.039 |
| Sb | +3.350 | +3.350 | +3.367 | 0.017 |
| F | -0.710 | -0.710 | -0.717 | 0.006 |

Hirshfeld's rule divides space otherwise. It shares the density at each point among the atoms in proportion to their free, neutral densities, and usually gives smaller charges. Here it was applied to the smooth valence density of the first run.

```
* Integrated atomic properties
# Integrable properties 1 to 4
# Id   cp   ncp   Name  Z   mult     Volume            Pop             Lap          electrons
  1    1    1      F    9   --   8.99471881E+01  9.14747516E+00 -1.67527122E+00  7.18851548E+00
  2    2    2      F    9   --   6.79444633E+01  9.15697107E+00 -2.04714087E+00  7.19375840E+00
  3    3    3      F    9   --   9.17709482E+01  9.16729286E+00 -1.71081599E+00  7.17737967E+00
  4    4    4      F    9   --   6.59933951E+01  9.39670142E+00 -2.14094314E+00  7.21300517E+00
  5    5    5      F    9   --   7.33388314E+01  9.22160345E+00 -1.93817941E+00  7.20166859E+00
  6    6    6      F    9   --   7.01704863E+01  9.24054477E+00 -2.13927379E+00  7.21141900E+00
  7    7    7      F    9   --   7.00295851E+01  9.21943835E+00 -2.14076659E+00  7.18781073E+00
  8    8    8      F    9   --   6.63549662E+01  9.17104694E+00 -2.05443029E+00  7.20554990E+00
  9    9    9      F    9   --   6.35341025E+01  9.21973862E+00 -2.09169255E+00  7.23792893E+00
  10   10   10     F    9   --   6.05304768E+01  9.16658600E+00 -2.23573267E+00  7.20033553E+00
  11   11   11     F    9   --   7.24280497E+01  9.37535064E+00 -2.10877064E+00  7.20482896E+00
  12   12   12     F    9   --   7.01942179E+01  9.17633379E+00 -2.19930550E+00  7.17014900E+00
  13   13   13     F    9   --   9.38808278E+01  9.14246849E+00 -1.68931024E+00  7.19801272E+00
  14   14   14     F    9   --   6.93655556E+01  9.19556727E+00 -2.22654035E+00  7.17970818E+00
  15   15   15     F    9   --   7.57357932E+01  9.18399118E+00 -2.01632585E+00  7.20806207E+00
  16   16   16     F    9   --   7.44750577E+01  9.21147677E+00 -2.05561329E+00  7.22123530E+00
  17   17   17     F    9   --   7.82293085E+01  9.33692267E+00 -1.94179339E+00  7.21580911E+00
  18   18   18     F    9   --   8.52518112E+01  9.18651169E+00 -1.69585439E+00  7.18981206E+00
  19   19   19     F    9   --   7.56347310E+01  9.18244950E+00 -2.02203963E+00  7.18287719E+00
  20   20   20     F    9   --   6.89053943E+01  9.23679221E+00 -2.16206637E+00  7.18992035E+00
  21   21   21     F    9   --   7.06146538E+01  9.16570743E+00 -2.24442048E+00  7.18084162E+00
  22   22   22     F    9   --   8.62047173E+01  9.22577868E+00 -1.75175556E+00  7.17884863E+00
  23   23   23     F    9   --   8.29411800E+01  9.21411819E+00 -1.61211942E+00  7.23922162E+00
  24   24   24     F    9   --   6.36544916E+01  9.16672838E+00 -2.10449946E+00  7.19354630E+00
  25   25   25     F    9   --   6.73537583E+01  9.23532271E+00 -2.04790244E+00  7.19443754E+00
  26   26   26     F    9   --   6.62940211E+01  9.19112540E+00 -2.03653262E+00  7.17801415E+00
  27   27   27     F    9   --   9.06553476E+01  9.21021524E+00 -1.69202341E+00  7.18964463E+00
  28   28   28     F    9   --   6.15134053E+01  9.25462972E+00 -2.12612909E+00  7.23322518E+00
  29   29   29     F    9   --   7.29094615E+01  9.23493579E+00 -2.06725119E+00  7.21567995E+00
  30   30   30     F    9   --   9.66351709E+01  9.19311010E+00 -1.68338159E+00  7.19979297E+00
  31   31   31     F    9   --   7.19388711E+01  9.23648642E+00 -2.03239189E+00  7.20272421E+00
  32   32   32     F    9   --   6.54789242E+01  9.18616210E+00 -2.13759147E+00  7.19313194E+00
  33   33   33     Ge   32  --   1.51929354E+02  3.06699219E+01  7.97120607E+00  1.33388061E+01
  34   34   34     Ge   32  --   1.47677917E+02  3.01557024E+01  7.93998592E+00  1.33402929E+01
  35   35   35     Sb   51  --   1.97805567E+02  4.89807565E+01  9.45642749E+00  1.41955405E+01
  36   36   36     Sb   51  --   1.97607826E+02  5.04806803E+01  9.39955031E+00  1.41896935E+01
  37   37   37     Sb   51  --   2.11308529E+02  4.84323975E+01  9.31747280E+00  1.41741767E+01
  38   38   38     Bi   83  --   2.02423798E+02  7.68777548E+01  6.73933207E+00  1.61537321E+01
  39   39   39     Bi   83  --   2.12271105E+02  7.83761872E+01  6.50458947E+00  1.61189910E+01
  40   40   40     Bi   83  --   2.24625674E+02  7.97159710E+01  6.49930064E+00  1.61118727E+01
------------------------------------------------------------------------------------------------
  Sum                            3.92555896E+03  7.38538955E+02 -3.41451312E-11  3.48000001E+02
```

critic2 took 15.7 s, reading the grids included, with 16 threads (Intel(R) Xeon(R) Processor @ 2.80GHz).

| Element | Valence | Mean N | Hirshfeld charge (e) | Bader charge (e) |
| --- | --- | --- | --- | --- |
| Ge | 14 | 13.340 | +0.660 | +2.790 |
| Bi | 17 | 16.128 | +0.872 | +2.365 |
| Sb | 15 | 14.186 | +0.814 | +3.350 |
| F | 7 | 7.199 | -0.199 | -0.710 |

The nominal charges are oxidation states that were assumed with the composition, and not calculated, so they need not be this structure's. Against them the mean Bader charges are Ge +2.79 for +4 (70%), Bi +2.37 for +3 (79%), Sb +3.35 for +5 (67%) and F -0.71 for -1 (71%).

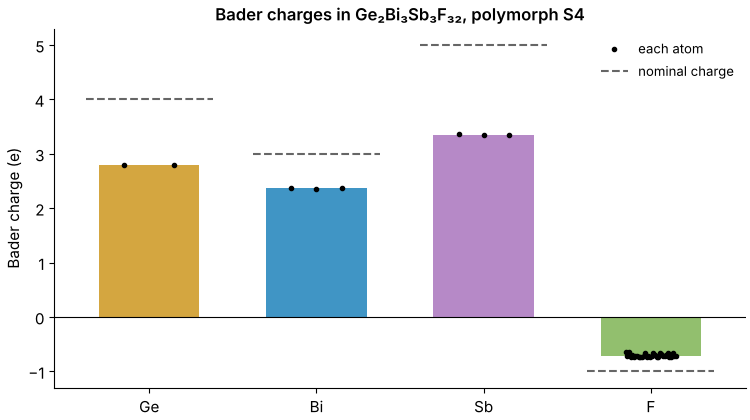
The Bader charge of each atom (dots) and each element's mean (bars), with the assumed nominal charges (dashed).

Neighbours are pairs with no third atom in the sphere that they span, and within 1.2 times either atom's nearest distance, with each distance scaled by the two covalent radii. A contact with under a fifth of the density of the densest one between the same elements is left out, as is one whose line dips twice. Along each pair's straight line the density of all electrons was interpolated, and its least value found. That lies close to the bond critical point of an unbent bond. It is low where closed shells touch, and higher where electrons are shared. Its place divides the distance into two radii.

| Pair | Distance (Å) | In the cell | Least density (e/Å³) | First radius (Å) | Second radius (Å) |
| --- | --- | --- | --- | --- | --- |
| Sb3–F3 | 1.851 | 1 | 1.046 | 0.96 | 0.89 |
| Sb3–F22 | 1.854 | 1 | 1.037 | 0.95 | 0.91 |
| Sb2–F1 | 1.856 | 1 | 1.037 | 0.95 | 0.91 |
| Sb1–F27 | 1.857 | 1 | 1.032 | 0.95 | 0.91 |
| Sb2–F18 | 1.857 | 1 | 1.035 | 0.97 | 0.89 |
| Sb1–F30 | 1.863 | 1 | 1.017 | 0.95 | 0.91 |
| Sb2–F13 | 1.863 | 1 | 1.014 | 0.95 | 0.91 |
| Sb1–F5 | 1.902 | 1 | 0.913 | 0.99 | 0.91 |
| Sb3–F26 | 1.909 | 1 | 0.903 | 0.97 | 0.94 |
| Sb3–F12 | 1.919 | 1 | 0.860 | 0.98 | 0.94 |
| Sb1–F7 | 1.922 | 1 | 0.858 | 0.98 | 0.94 |
| Sb3–F19 | 1.924 | 1 | 0.872 | 0.98 | 0.94 |
| Sb1–F24 | 1.929 | 1 | 0.845 | 1.00 | 0.93 |
| Sb2–F32 | 1.947 | 1 | 0.805 | 1.01 | 0.93 |
| Sb1–F11 | 1.948 | 1 | 0.810 | 0.99 | 0.95 |
| Sb2–F20 | 1.952 | 1 | 0.787 | 1.02 | 0.94 |
| Sb3–F21 | 1.954 | 1 | 0.788 | 1.00 | 0.96 |
| Sb2–F14 | 1.967 | 1 | 0.761 | 1.02 | 0.94 |
| Ge1–F23 | 1.713 | 1 | 1.099 | 0.82 | 0.89 |
| Ge2–F17 | 1.780 | 1 | 0.923 | 0.85 | 0.93 |
| Ge1–F6 | 1.797 | 1 | 0.858 | 0.86 | 0.93 |
| Ge1–F29 | 1.804 | 1 | 0.853 | 0.87 | 0.94 |
| Ge2–F16 | 1.804 | 1 | 0.854 | 0.87 | 0.94 |
| Ge2–F31 | 1.804 | 1 | 0.865 | 0.87 | 0.94 |
| Ge2–F2 | 1.816 | 1 | 0.840 | 0.87 | 0.94 |
| Ge2–F25 | 1.824 | 1 | 0.824 | 0.88 | 0.95 |
| Ge1–F15 | 1.830 | 1 | 0.812 | 0.88 | 0.95 |
| Ge2–F4 | 1.833 | 1 | 0.792 | 0.88 | 0.95 |
| Ge1–F8 | 1.857 | 1 | 0.758 | 0.89 | 0.97 |
| Ge1–F10 | 1.873 | 1 | 0.702 | 0.90 | 0.97 |
| Bi1–F28 | 2.182 | 1 | 0.530 | 1.18 | 1.00 |
| Bi1–F9 | 2.210 | 1 | 0.499 | 1.19 | 1.02 |
| Bi3–F9 | 2.212 | 1 | 0.499 | 1.19 | 1.02 |
| Bi2–F28 | 2.220 | 1 | 0.485 | 1.20 | 1.02 |
| Bi2–F10 | 2.226 | 1 | 0.470 | 1.20 | 1.02 |
| Bi3–F8 | 2.305 | 1 | 0.411 | 1.22 | 1.08 |
| Bi2–F25 | 2.347 | 1 | 0.370 | 1.24 | 1.10 |
| Bi2–F2 | 2.357 | 1 | 0.366 | 1.25 | 1.11 |
| Bi3–F4 | 2.358 | 1 | 0.342 | 1.27 | 1.08 |
| Bi3–F14 | 2.364 | 1 | 0.339 | 1.28 | 1.09 |
| Bi3–F21 | 2.381 | 1 | 0.322 | 1.29 | 1.10 |
| Bi2–F6 | 2.385 | 1 | 0.322 | 1.29 | 1.10 |
| Bi3–F15 | 2.390 | 1 | 0.341 | 1.27 | 1.12 |
| Bi1–F12 | 2.414 | 1 | 0.298 | 1.30 | 1.11 |
| Bi1–F29 | 2.433 | 1 | 0.292 | 1.31 | 1.12 |
| Bi1–F31 | 2.448 | 1 | 0.292 | 1.30 | 1.15 |
| Bi1–F32 | 2.457 | 1 | 0.272 | 1.33 | 1.13 |
| Bi3–F16 | 2.468 | 1 | 0.272 | 1.33 | 1.14 |
| Bi2–F20 | 2.471 | 1 | 0.263 | 1.33 | 1.14 |
| Bi1–F7 | 2.503 | 1 | 0.249 | 1.35 | 1.15 |
| Bi1–F24 | 2.507 | 1 | 0.236 | 1.35 | 1.15 |
| Bi3–F11 | 2.513 | 1 | 0.242 | 1.36 | 1.16 |
| Bi1–F17 | 2.562 | 1 | 0.229 | 1.38 | 1.18 |
| Bi2–F26 | 2.579 | 1 | 0.214 | 1.39 | 1.19 |
| Bi2–F19 | 2.582 | 1 | 0.221 | 1.39 | 1.19 |

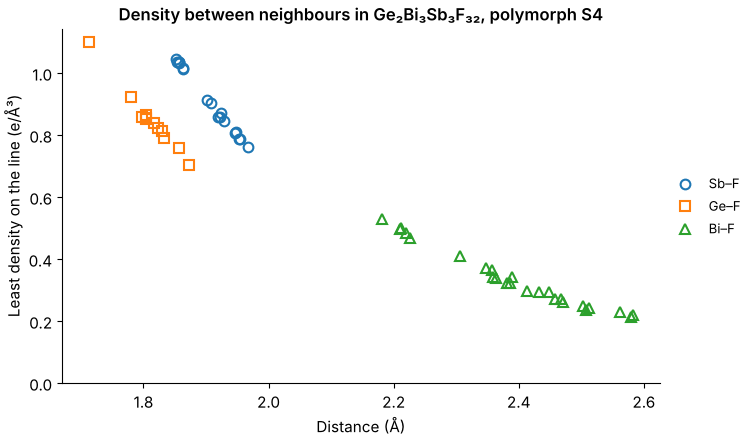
The least electron density on the straight line between each pair of neighbours, against their distance.

This is the density in e/Å³ along the densest contact of each pair of elements, against the share of the way from the first atom to the second.

| Share | Sb–F, 1.85 Å | Ge–F, 1.71 Å | Bi–F, 2.18 Å |
| --- | --- | --- | --- |
| 0.15 | 43.3 | 65.9 | 51 |
| 0.20 | 27.5 | 32.7 | 21.1 |
| 0.25 | 16.5 | 14 | 10.7 |
| 0.30 | 8.29 | 5.9 | 5.14 |
| 0.35 | 4.01 | 2.73 | 2.5 |
| 0.40 | 2.08 | 1.54 | 1.31 |
| 0.45 | 1.3 | 1.15 | 0.778 |
| 0.50 | 1.06 | 1.12 | 0.567 |
| 0.55 | 1.09 | 1.3 | 0.535 |
| 0.60 | 1.38 | 1.71 | 0.652 |
| 0.65 | 1.91 | 2.36 | 0.966 |
| 0.70 | 2.8 | 3.41 | 1.6 |
| 0.75 | 4.25 | 5.02 | 2.77 |
| 0.80 | 6.44 | 7.3 | 4.85 |
| 0.85 | 9.35 | 10.2 | 8.15 |

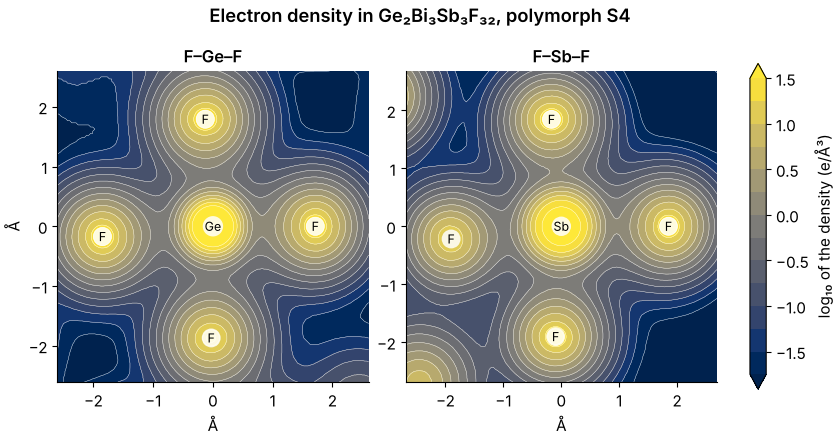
The density of all electrons in planes through F–Ge–F and F–Sb–F, with contours a quarter of a decade apart. Atoms within 0.35 Å of a plane are labelled.

The electron localisation function, ELF, is near 1 where electrons pair, 0.5 in a uniform gas, and near 0 between closed shells. It was found from the smooth valence orbitals on a grid of 50×54×56 points, so it is only qualitative near a nucleus, and means nothing inside the cores. These are its values along the same lines.

| Share | Sb–F | Ge–F | Bi–F |
| --- | --- | --- | --- |
| 0.25 | 0.03 | 0.03 | 0.18 |
| 0.30 | 0.09 | 0.08 | 0.20 |
| 0.35 | 0.17 | 0.14 | 0.30 |
| 0.40 | 0.24 | 0.21 | 0.35 |
| 0.45 | 0.29 | 0.29 | 0.28 |
| 0.50 | 0.35 | 0.40 | 0.19 |
| 0.55 | 0.46 | 0.57 | 0.20 |
| 0.60 | 0.61 | 0.72 | 0.36 |
| 0.65 | 0.73 | 0.78 | 0.61 |
| 0.70 | 0.77 | 0.78 | 0.77 |
| 0.75 | 0.75 | 0.73 | 0.81 |

| Pair | Mean ELF where the density is least |
| --- | --- |
| Sb–F | 0.33 |
| Ge–F | 0.30 |
| Bi–F | 0.12 |

Its maxima above 0.6 that lie over 0.45 Å from every nucleus mark bonding pairs, lone pairs, or the closed outer shell of an anion or a cation. One this close to a heavy atom can lie inside its core. In a void with almost no density the function is unreliable. Those over 0.5 Å beyond the nearest atom's covalent radius aren't listed. This is the highest beside each site.

| Nearest site | ELF | Fractional position | Distance (Å) | Next nearest | Its distance (Å) |
| --- | --- | --- | --- | --- | --- |
| F25 | 0.86 | 0.800 0.389 0.196 | 0.54 | Ge2 | 2.16 |
| F31 | 0.86 | 0.940 0.148 0.786 | 0.52 | Ge2 | 2.12 |
| F8 | 0.86 | 0.220 0.352 0.250 | 0.55 | Ge1 | 2.11 |
| F15 | 0.86 | 0.360 0.000 0.125 | 0.55 | Ge1 | 2.16 |
| F4 | 0.86 | 0.600 0.241 0.107 | 0.54 | Ge2 | 2.05 |
| F2 | 0.86 | 0.880 0.019 0.071 | 0.56 | Ge2 | 2.10 |
| F26 | 0.86 | 0.920 0.963 0.589 | 0.55 | Sb3 | 2.13 |
| F18 | 0.86 | 0.280 0.759 0.196 | 0.54 | Sb2 | 2.12 |
| F27 | 0.86 | 0.440 0.704 0.321 | 0.56 | Sb1 | 2.09 |
| F19 | 0.86 | 0.560 0.852 0.589 | 0.54 | Sb3 | 2.18 |
| F17 | 0.86 | 0.860 0.500 0.929 | 0.57 | Ge2 | 2.04 |
| F1 | 0.86 | 0.860 0.685 0.071 | 0.56 | Sb2 | 2.09 |
| F13 | 0.86 | 0.060 0.889 0.000 | 0.55 | Sb2 | 2.09 |
| F29 | 0.86 | 0.120 0.185 0.571 | 0.55 | Ge1 | 2.12 |
| F3 | 0.86 | 0.740 0.852 0.964 | 0.54 | Sb3 | 2.13 |
| F14 | 0.86 | 0.160 0.537 0.982 | 0.53 | Sb2 | 2.18 |
| F22 | 0.86 | 0.500 0.741 0.946 | 0.54 | Sb3 | 2.09 |
| F24 | 0.86 | 0.680 0.630 0.500 | 0.55 | Sb1 | 2.19 |
| F12 | 0.86 | 0.900 0.722 0.643 | 0.56 | Sb3 | 2.12 |
| F10 | 0.86 | 0.060 0.167 0.232 | 0.54 | Ge1 | 2.12 |
| F23 | 0.86 | 0.260 0.889 0.429 | 0.53 | Ge1 | 1.98 |
| F5 | 0.86 | 0.500 0.407 0.357 | 0.52 | Sb1 | 2.10 |
| F30 | 0.86 | 0.360 0.741 0.679 | 0.55 | Sb1 | 2.07 |
| F16 | 0.86 | 0.140 0.204 0.893 | 0.54 | Ge2 | 2.01 |
| F20 | 0.86 | 0.920 0.815 0.375 | 0.56 | Sb2 | 2.12 |
| F11 | 0.86 | 0.300 0.370 0.714 | 0.54 | Sb1 | 2.19 |
| F32 | 0.86 | 0.940 0.500 0.321 | 0.54 | Sb2 | 2.08 |
| F21 | 0.86 | 0.520 0.111 0.768 | 0.54 | Sb3 | 2.18 |
| F7 | 0.86 | 0.160 0.593 0.500 | 0.54 | Sb1 | 2.18 |
| F9 | 0.86 | 0.580 0.463 0.768 | 0.56 | F24 | 2.08 |
| F6 | 0.86 | 0.480 0.037 0.375 | 0.55 | Ge1 | 2.01 |
| F28 | 0.85 | 0.700 0.333 0.536 | 0.58 | F24 | 2.10 |

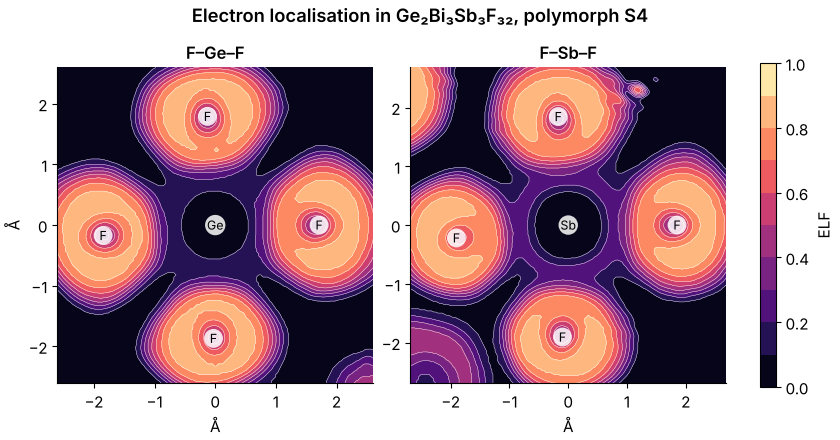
The electron localisation function of the valence electrons in planes through F–Ge–F and F–Sb–F. Atoms within 0.35 Å of a plane are labelled, and values inside their cores mean nothing. Any specks or ragged edges where the density is low are numerical noise.

VASP averages an electron's electrostatic energy in the smooth density over a small sphere round each nucleus. Between atoms of one element, a lower energy tends to bind the core electrons more tightly. It isn't a core level, which also feels exchange and correlation, and the true shape of the atom's own shells inside its sphere. So calculated core levels can split by more or less. These are VASP's values in eV, with the atoms in order of atomic number.

```
 average (electrostatic) potential at core
       1-121.0591       2-121.8209       3-121.4105       4-121.6973       5-121.4175
       6-121.6475       7-121.7569       8-121.7109       9-121.3441      10-121.9769
      11-121.7416      12-122.2582      13-120.9667      14-122.0860      15-121.5297
      16-121.6356      17-121.5304      18-121.0465      19-121.9947      20-121.9126
      21-122.4368      22-121.5456      23-120.4700      24-121.7053      25-121.8910
      26-121.9399      27-120.8864      28-121.5559      29-121.5319      30-120.9637
      31-121.8112      32-121.8042      33 -39.3649      34 -39.6709      35 -92.5807
      36 -92.6254      37 -93.0529      38 -66.7083      39 -66.9508      40 -66.8892
```

| Site | Energy at the core (eV) | Below the element's mean (eV) | Madelung potential of the Bader charges (V) | Of the nominal charges (V) |
| --- | --- | --- | --- | --- |
| Ge1 | -39.365 | -0.15 | -28.36 | -40.21 |
| Ge2 | -39.671 | +0.15 | -27.68 | -39.43 |
| Bi1 | -66.708 | -0.14 | -20.18 | -26.27 |
| Bi2 | -66.951 | +0.10 | -19.52 | -25.45 |
| Bi3 | -66.889 | +0.04 | -19.78 | -25.74 |
| Sb1 | -92.581 | -0.17 | -30.81 | -45.06 |
| Sb2 | -92.625 | -0.13 | -30.82 | -45.35 |
| Sb3 | -93.053 | +0.30 | -30.15 | -44.45 |
| F1 | -121.059 | -0.54 | +7.61 | +12.02 |
| F2 | -121.821 | +0.22 | +10.04 | +13.88 |
| F3 | -121.410 | -0.19 | +8.02 | +12.50 |
| F4 | -121.697 | +0.10 | +10.57 | +14.20 |
| F5 | -121.418 | -0.18 | +9.37 | +13.84 |
| F6 | -121.647 | +0.05 | +10.46 | +14.20 |
| F7 | -121.757 | +0.16 | +10.29 | +14.78 |
| F8 | -121.711 | +0.11 | +10.17 | +14.08 |
| F9 | -121.344 | -0.25 | +9.23 | +11.71 |
| F10 | -121.977 | +0.38 | +11.03 | +14.78 |
| F11 | -121.742 | +0.15 | +10.49 | +14.90 |
| F12 | -122.258 | +0.66 | +10.59 | +15.13 |
| F13 | -120.967 | -0.63 | +7.74 | +12.03 |
| F14 | -122.086 | +0.49 | +10.50 | +14.75 |
| F15 | -121.530 | -0.07 | +9.91 | +13.63 |
| F16 | -121.636 | +0.04 | +10.42 | +14.21 |
| F17 | -121.530 | -0.07 | +9.96 | +13.85 |
| F18 | -121.046 | -0.55 | +7.85 | +12.34 |
| F19 | -121.995 | +0.40 | +10.35 | +15.06 |
| F20 | -121.913 | +0.32 | +10.50 | +14.92 |
| F21 | -122.437 | +0.84 | +11.24 | +15.61 |
| F22 | -121.546 | -0.05 | +8.52 | +13.18 |
| F23 | -120.470 | -1.13 | +7.91 | +11.72 |
| F24 | -121.705 | +0.11 | +10.25 | +14.73 |
| F25 | -121.891 | +0.29 | +10.06 | +13.93 |
| F26 | -121.940 | +0.34 | +10.09 | +14.69 |
| F27 | -120.886 | -0.71 | +7.45 | +11.75 |
| F28 | -121.556 | -0.04 | +9.35 | +11.85 |
| F29 | -121.532 | -0.06 | +10.04 | +13.77 |
| F30 | -120.964 | -0.63 | +8.00 | +12.56 |
| F31 | -121.811 | +0.21 | +10.21 | +14.02 |
| F32 | -121.804 | +0.21 | +10.16 | +14.51 |

The Madelung potentials are Ewald sums over point charges at the other nuclei. A higher one binds electrons more tightly, but it leaves out the atom's own charge and the shapes of its neighbours, so it need not follow small shifts. Their energy, E = ½ Σ qV, is -10.31 eV per atom with the Bader charges and -20.81 with the nominal ones.

## Thermal expansion and heat capacity of polymorph S4

The phonons here are calculated in the learned interatomic potential that was used for the structure search.

A harmonic crystal doesn't expand. A real one does because its frequencies change with strain, so that straining it can lower the phonons' free energy at the cost of some elastic energy. Two routes are taken. The first expands to first order about the static structure, which gives every direction. The second finds the least of the free energy over several volumes, which also gives the bulk modulus against temperature, but it keeps the static shape of the cell at each volume. Neither includes the change of frequency that the phonons' own amplitudes bring.

### Polymorph S4

The structure (P1, 40 atoms) was taken from DFT and relaxed again in the learned potential, since phonons need a structure at rest in the forces that are used. Its volume went from 14.543 to 14.895 Å³ per atom, a change of 2.4%, and the furthest that an atom moved within the cell was 0.353 Å. The conventional cell is then a = 8.113, b = 8.781 and c = 9.326 Å, with α = 81.4°, β = 66.3° and γ = 79.3°.

The force constants come from moving each of the 40 atoms of the primitive cell by ±0.02 Å along three axes, in a supercell of 2920 atoms whose shortest repeat is 37.0 Å. On a mesh of 8×8×8 wave vectors, which avoids Γ, the frequencies reach 23.11 THz and average 9.02 THz. The lowest is 0.13 THz, so none on this mesh is imaginary.



The mesh's modes are spread as follows, per atom of the crystal. Each mode is divided among the elements by their shares of its kinetic energy.

| Frequency (THz) | All | F | Ge | Sb | Bi |
| --- | --- | --- | --- | --- | --- |
| 0.00 to 0.77 | 0.0325 | 0.0146 | 0.0018 | 0.0074 | 0.0086 |
| 0.77 to 1.54 | 0.1588 | 0.0829 | 0.0072 | 0.0326 | 0.0361 |
| 1.54 to 2.31 | 0.2391 | 0.1395 | 0.0128 | 0.0364 | 0.0504 |
| 2.31 to 3.08 | 0.1832 | 0.1102 | 0.0105 | 0.0224 | 0.0402 |
| 3.08 to 3.85 | 0.1624 | 0.1092 | 0.0094 | 0.0098 | 0.0340 |
| 3.85 to 4.62 | 0.1353 | 0.1027 | 0.0079 | 0.0042 | 0.0205 |
| 4.62 to 5.39 | 0.1479 | 0.1256 | 0.0073 | 0.0021 | 0.0128 |
| 5.39 to 6.16 | 0.1555 | 0.1406 | 0.0030 | 0.0022 | 0.0096 |
| 6.16 to 6.93 | 0.1182 | 0.1111 | 0.0026 | 0.0027 | 0.0018 |
| 6.93 to 7.70 | 0.0923 | 0.0862 | 0.0025 | 0.0021 | 0.0015 |
| 7.70 to 8.47 | 0.2175 | 0.1893 | 0.0020 | 0.0250 | 0.0011 |
| 8.47 to 9.24 | 0.1649 | 0.1423 | 0.0032 | 0.0180 | 0.0014 |
| 9.24 to 10.01 | 0.1913 | 0.1648 | 0.0122 | 0.0124 | 0.0019 |
| 10.01 to 10.78 | 0.0683 | 0.0555 | 0.0106 | 0.0011 | 0.0010 |
| 10.78 to 11.55 | 0.0918 | 0.0759 | 0.0144 | 0.0003 | 0.0012 |
| 11.55 to 12.32 | 0.0365 | 0.0317 | 0.0043 | 0.0001 | 0.0004 |
| 12.32 to 13.10 | 0.0513 | 0.0488 | 0.0016 | 0.0002 | 0.0006 |
| 13.10 to 13.87 | 0.0400 | 0.0383 | 0.0012 | 0.0002 | 0.0004 |
| 13.87 to 14.64 | 0.0603 | 0.0588 | 0.0007 | 0.0003 | 0.0004 |
| 14.64 to 15.41 | 0.0281 | 0.0272 | 0.0002 | 0.0007 | 0.0001 |
| 15.41 to 16.18 | 0.0500 | 0.0470 | 0.0008 | 0.0021 | 0.0001 |
| 16.18 to 16.95 | 0.0753 | 0.0684 | 0.0039 | 0.0029 | 0.0001 |
| 16.95 to 17.72 | 0.0772 | 0.0672 | 0.0073 | 0.0026 | 0.0002 |
| 17.72 to 18.49 | 0.0575 | 0.0485 | 0.0049 | 0.0039 | 0.0002 |
| 18.49 to 19.26 | 0.0754 | 0.0680 | 0.0049 | 0.0024 | 0.0001 |
| 19.26 to 20.03 | 0.0646 | 0.0586 | 0.0023 | 0.0035 | 0.0001 |
| 20.03 to 20.80 | 0.0500 | 0.0441 | 0.0047 | 0.0011 | 0.0001 |
| 20.80 to 21.57 | 0.0489 | 0.0414 | 0.0002 | 0.0073 | 0.0000 |
| 21.57 to 22.34 | 0.0761 | 0.0626 | 0.0002 | 0.0132 | 0.0000 |
| 22.34 to 23.11 | 0.0500 | 0.0390 | 0.0053 | 0.0057 | 0.0000 |

#### Heat capacity and entropy

With x = hν/kT, a mode adds k·x²eˣ/(eˣ − 1)² to the heat capacity, k[x/(eˣ − 1) − ln(1 − e⁻ˣ)] to the entropy, and hν/2 + kT ln(1 − e⁻ˣ) to the free energy. These are averaged over the mesh, and given per atom. The mean square frequency is 120.30 THz², which corresponds to a Debye temperature of (h/k)·√(5⟨ν²⟩/3) = 680 K.

| T (K) | Free energy (meV) | Energy (meV) | Entropy (k) | Cv (k) | Cv (J/(g K)) |
| --- | --- | --- | --- | --- | --- |
| 0 | 55.94 | 55.94 | 0.0000 | 0.0000 | 0.0000 |
| 30 | 55.78 | 56.27 | 0.1868 | 0.3441 | 0.0656 |
| 40 | 55.57 | 56.63 | 0.3072 | 0.4986 | 0.0950 |
| 50 | 55.25 | 57.12 | 0.4342 | 0.6437 | 0.1227 |
| 75 | 53.97 | 58.88 | 0.7595 | 0.9765 | 0.1861 |
| 100 | 51.98 | 61.30 | 1.0813 | 1.2669 | 0.2414 |
| 125 | 49.32 | 64.30 | 1.3912 | 1.5133 | 0.2883 |
| 150 | 46.00 | 67.79 | 1.6860 | 1.7210 | 0.3279 |
| 200 | 37.54 | 75.94 | 2.2280 | 2.0438 | 0.3894 |
| 250 | 26.89 | 85.27 | 2.7101 | 2.2732 | 0.4332 |
| 300 | 14.27 | 95.44 | 3.1399 | 2.4369 | 0.4643 |
| 350 | −0.11 | 106.21 | 3.5249 | 2.5549 | 0.4868 |
| 400 | −16.05 | 117.41 | 3.8720 | 2.6414 | 0.5033 |
| 450 | −33.43 | 128.94 | 4.1870 | 2.7061 | 0.5156 |
| 500 | −52.10 | 140.71 | 4.4748 | 2.7555 | 0.5250 |
| 600 | −92.91 | 164.77 | 4.9837 | 2.8239 | 0.5381 |
| 700 | −137.79 | 189.31 | 5.4225 | 2.8676 | 0.5464 |
| 800 | −186.21 | 214.15 | 5.8075 | 2.8971 | 0.5520 |
| 900 | −237.76 | 239.21 | 6.1500 | 2.9179 | 0.5560 |
| 1000 | −292.10 | 264.42 | 6.4582 | 2.9330 | 0.5589 |

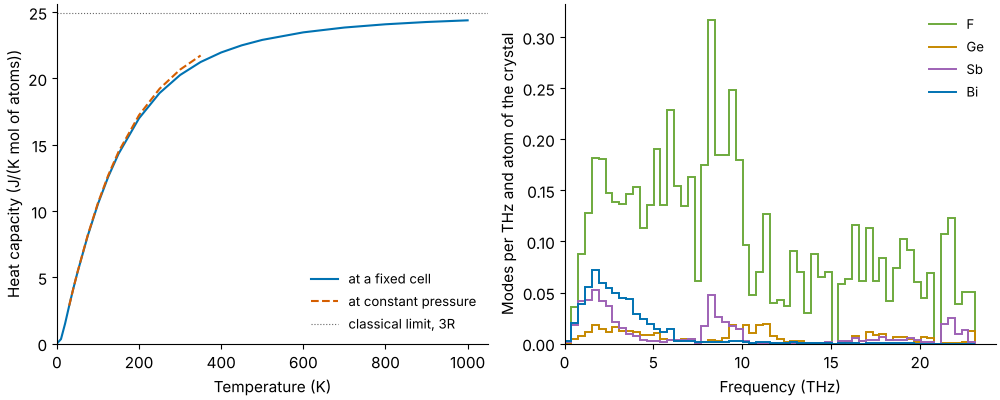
The lattice's heat capacity in S4 (left), and the density of the phonons from which it comes, divided among the elements by their shares of each mode's kinetic energy (right). The curve at constant pressure ends before the strain from warming passes 1.7% in the mean or 3% in one direction.

#### Stiffness

The cell was strained by ±0.6% in each of the six Voigt directions, with shears as engineering strains, and its atoms were relaxed each time. x, y and z are the Cartesian axes in which the conventional cell's unit vectors are a = (1.000, −0.001, 0.000), b = (0.187, 0.982, 0.000), c = (0.402, 0.075, 0.912). Stresses are in GPa, and positive in tension.

| Strain | xx | yy | zz | yz | xz | xy | Energy (meV/atom) | Largest shift (Å) |
| --- | --- | --- | --- | --- | --- | --- | --- | --- |
| +xx | 0.446 | 0.044 | 0.042 | 0.003 | −0.027 | −0.010 | 0.128 | 0.032 |
| −xx | −0.484 | −0.045 | −0.041 | −0.003 | 0.026 | 0.012 | 0.135 | 0.032 |
| +yy | 0.044 | 0.280 | 0.111 | 0.067 | 0.012 | −0.052 | 0.078 | 0.030 |
| −yy | −0.046 | −0.281 | −0.119 | −0.066 | −0.011 | 0.056 | 0.078 | 0.035 |
| +zz | 0.042 | 0.114 | 0.270 | 0.002 | −0.014 | −0.035 | 0.077 | 0.027 |
| −zz | −0.041 | −0.117 | −0.282 | 0.000 | 0.015 | 0.038 | 0.080 | 0.026 |
| +yz | 0.003 | 0.067 | 0.000 | 0.083 | −0.013 | 0.005 | 0.025 | 0.018 |
| −yz | −0.003 | −0.066 | −0.003 | −0.083 | 0.014 | −0.004 | 0.025 | 0.019 |
| +xz | −0.027 | 0.011 | −0.015 | −0.014 | 0.096 | −0.012 | 0.028 | 0.016 |
| −xz | 0.026 | −0.012 | 0.014 | 0.013 | −0.096 | 0.013 | 0.028 | 0.016 |
| +xy | −0.011 | −0.056 | −0.037 | 0.004 | −0.013 | 0.037 | 0.012 | 0.026 |
| −xy | 0.012 | 0.053 | 0.036 | −0.005 | 0.013 | −0.037 | 0.012 | 0.028 |

Each column of the stiffness is the difference between two such stresses over 0.012. So C₁₁ = (0.446 − (−0.484))/0.012 = 77.6 GPa. Making the matrix symmetric and giving it the relaxed structure's symmetry changes no entry by more than 0.1 GPa.

| C (GPa) | xx | yy | zz | yz | xz | xy |
| --- | --- | --- | --- | --- | --- | --- |
| xx | 77.6 | 7.4 | 7.0 | 0.5 | −4.4 | −1.9 |
| yy | 7.4 | 46.8 | 19.2 | 11.1 | 1.9 | −9.1 |
| zz | 7.0 | 19.2 | 46.0 | 0.2 | −2.4 | −6.1 |
| yz | 0.5 | 11.1 | 0.2 | 13.8 | −2.3 | 0.7 |
| xz | −4.4 | 1.9 | −2.4 | −2.3 | 16.1 | −2.1 |
| xy | −1.9 | −9.1 | −6.1 | 0.7 | −2.1 | 6.2 |

Its least eigenvalue is 3.1 GPa, so it resists every strain. Its inverse is the compliance S, and one over the sum of S's upper left nine entries is the static bulk modulus under even pressure, 16.1 GPa.

#### Grüneisen parameters

The force constants were calculated again in each of the twelve strained cells. A mode with eigenvector e and angular frequency ω then has γᵢ = −⟨e|∂D/∂εᵢ|e⟩/(2ω²) = −∂ln ω/∂εᵢ, where D is the dynamical matrix, and its volume parameter is the mean of γ along x, y and z. The optical modes at Γ are these. Modes within 0.005 THz share their mean. No separate long-range electric term is added to the phonons, so the splitting of longitudinal from transverse optical modes is missing at Γ and rough near it.

| Mode | THz | Mostly | γ xx | γ yy | γ zz | γ volume |
| --- | --- | --- | --- | --- | --- | --- |
| 4 | 0.99 | F 62% | 5.05 | −5.39 | 0.15 | −0.06 |
| 5 | 1.11 | F 69% | 2.40 | 7.39 | −0.15 | 3.21 |
| 6 | 1.17 | F 63% | 4.79 | −0.59 | 2.71 | 2.30 |
| 7 | 1.43 | F 57% | 3.37 | 1.92 | 1.40 | 2.23 |
| 8 | 1.60 | F 63% | −0.72 | 3.92 | 0.70 | 1.30 |
| 9 | 1.63 | F 51% | 1.13 | 2.45 | 2.22 | 1.93 |
| 10 | 1.72 | Bi 42% | 0.05 | 2.19 | 2.58 | 1.60 |
| 11 | 1.81 | F 68% | 3.01 | 1.42 | 1.89 | 2.10 |
| 12 | 1.83 | F 57% | 0.75 | 2.68 | 1.65 | 1.69 |
| 13 | 1.90 | F 48% | 0.44 | 0.26 | 2.23 | 0.98 |
| 14 | 1.94 | F 56% | 1.69 | 0.97 | 1.54 | 1.40 |
| 15 | 2.04 | F 46% | 0.38 | 1.63 | 1.73 | 1.25 |
| 16 | 2.14 | F 78% | 1.01 | 1.60 | 4.95 | 2.52 |
| 17 | 2.22 | F 53% | 1.73 | 0.81 | 1.16 | 1.23 |
| 18 | 2.33 | F 54% | 0.92 | 0.83 | 2.65 | 1.47 |
| 19 | 2.38 | F 72% | 1.06 | 0.77 | 0.91 | 0.91 |
| 20 | 2.50 | F 68% | 1.94 | 1.46 | 1.58 | 1.66 |
| 21 | 2.61 | F 52% | 0.73 | 0.85 | 1.89 | 1.16 |
| 22 | 2.69 | F 50% | 0.98 | 2.95 | 1.24 | 1.72 |
| 23 | 2.85 | F 65% | 1.13 | 1.00 | 2.09 | 1.41 |
| 24 | 2.88 | F 60% | 1.34 | 2.44 | 0.59 | 1.46 |
| 25 | 2.89 | F 57% | 1.47 | 1.18 | 1.77 | 1.47 |
| 26 | 3.07 | F 48% | 2.38 | 2.61 | 1.83 | 2.27 |
| 27 | 3.27 | F 66% | 0.65 | 0.94 | 0.40 | 0.66 |
| 28 | 3.39 | F 75% | 0.36 | 1.32 | 0.99 | 0.89 |
| 29 | 3.51 | F 67% | −0.57 | 0.73 | −0.29 | −0.04 |
| 30 | 3.53 | F 75% | 0.94 | 1.09 | 0.94 | 0.99 |
| 31 | 3.75 | F 68% | −0.21 | 0.50 | 0.18 | 0.16 |
| 32 | 3.93 | F 85% | 0.96 | 1.13 | 0.80 | 0.96 |
| 33 | 4.01 | F 73% | 0.48 | 1.67 | 1.02 | 1.06 |
| 34 | 4.13 | F 82% | 0.32 | 1.02 | 0.57 | 0.64 |
| 35 | 4.25 | F 74% | −0.22 | 0.77 | 1.56 | 0.70 |
| 36 | 4.35 | F 72% | 1.90 | −0.01 | 0.25 | 0.71 |
| 37 | 4.56 | F 89% | 0.49 | 0.48 | 0.51 | 0.49 |
| 38 | 4.67 | F 74% | 0.87 | 0.06 | 1.33 | 0.76 |
| 39 | 4.79 | F 87% | 1.29 | 0.77 | 0.99 | 1.02 |
| 40 | 5.03 | F 95% | 0.36 | 0.25 | 0.61 | 0.41 |
| 41 | 5.11 | F 90% | 0.08 | 1.20 | 2.70 | 1.33 |
| 42 | 5.20 | F 98% | 0.24 | −0.11 | 0.27 | 0.13 |
| 43 | 5.29 | F 83% | 0.01 | 0.52 | 0.78 | 0.44 |
| 44 | 5.57 | F 86% | 0.75 | −0.22 | 1.11 | 0.55 |
| 45 | 5.68 | F 93% | 0.20 | 0.46 | 0.45 | 0.37 |
| 46 | 5.82 | F 89% | 0.79 | 0.06 | 1.20 | 0.69 |
| 47 | 6.05 | F 98% | 0.24 | 0.26 | 0.46 | 0.32 |
| 48 | 6.12 | F 97% | 0.43 | 0.86 | 0.36 | 0.55 |
| 49 | 6.14 | F 94% | 0.81 | 0.61 | 0.45 | 0.63 |
| 50 | 6.26 | F 94% | 0.25 | 0.46 | 0.32 | 0.34 |
| 51 | 6.28 | F 96% | 0.68 | 0.57 | 0.43 | 0.56 |
| 52 | 6.64 | F 96% | 0.44 | 0.95 | 0.63 | 0.67 |
| 53 | 6.78 | F 88% | 0.21 | 0.23 | 0.10 | 0.18 |
| 54 | 6.93 | F 96% | −0.13 | 0.22 | 0.57 | 0.22 |
| 55 | 6.96 | F 92% | 0.43 | 0.40 | 0.48 | 0.43 |
| 56 | 7.15 | F 94% | −0.20 | 0.60 | 0.23 | 0.21 |
| 57 | 7.47 | F 95% | 0.15 | 0.34 | 0.37 | 0.29 |
| 58 | 7.78 | F 85% | 0.07 | −0.06 | −0.06 | −0.02 |
| 59 | 7.89 | F 94% | −0.04 | −0.10 | 0.06 | −0.03 |
| 60 | 8.00 | F 90% | 0.20 | 0.03 | 0.04 | 0.09 |
| 61 | 8.11 | F 90% | 0.16 | 0.35 | 0.22 | 0.24 |
| 62 | 8.17 | F 90% | 0.20 | 0.38 | 0.14 | 0.24 |
| 63 | 8.25 | F 76% | 0.11 | 0.03 | 0.20 | 0.11 |
| 64 | 8.32 | F 83% | 0.22 | 0.50 | −0.03 | 0.23 |
| 65 | 8.41 | F 85% | 0.17 | 0.47 | 0.22 | 0.29 |
| 66 | 8.43 | F 85% | 0.02 | 0.40 | 0.40 | 0.28 |
| 67 | 8.52 | F 80% | 0.28 | 0.26 | 0.29 | 0.28 |
| 68 | 8.56 | F 85% | 0.09 | 0.30 | 0.17 | 0.19 |
| 69 | 8.76 | F 93% | 0.16 | 0.30 | 0.18 | 0.21 |
| 70 | 8.89 | F 88% | 0.32 | 0.07 | 0.43 | 0.27 |
| 71 | 9.09 | F 84% | 0.25 | 0.53 | 0.31 | 0.36 |
| 72 | 9.11 | F 92% | 0.34 | 0.26 | 0.25 | 0.28 |
| 73 | 9.25 | F 84% | 0.70 | 0.36 | 0.07 | 0.37 |
| 74 | 9.31 | F 70% | 1.55 | 0.42 | 0.18 | 0.72 |
| 75 | 9.40 | F 87% | 0.65 | 0.25 | 0.09 | 0.33 |
| 76 | 9.50 | F 91% | 0.69 | 0.22 | 0.34 | 0.42 |
| 77 | 9.56 | F 88% | 0.46 | 0.22 | 0.23 | 0.30 |
| 78 | 9.65 | F 89% | 0.56 | 0.48 | 0.25 | 0.43 |
| 79 | 9.82 | F 84% | 0.41 | 0.22 | 0.41 | 0.35 |
| 80 | 9.86 | F 87% | 0.24 | 0.52 | 0.25 | 0.34 |
| 81 | 10.01 | F 82% | 0.23 | 0.27 | −0.02 | 0.16 |
| 82 | 10.37 | F 74% | 0.52 | 0.18 | 0.23 | 0.31 |
| 83 | 10.55 | F 84% | 0.27 | 0.26 | −0.13 | 0.13 |
| 84 | 11.07 | F 70% | 0.86 | 0.08 | 0.02 | 0.32 |
| 85 | 11.21 | F 88% | 0.22 | 0.37 | 0.40 | 0.33 |
| 86 | 11.26 | F 80% | 0.02 | 0.22 | 0.25 | 0.16 |
| 87 | 11.49 | F 90% | 0.05 | 0.06 | 0.04 | 0.05 |
| 88 | 11.94 | F 89% | 0.40 | −0.14 | 0.37 | 0.21 |
| 89 | 12.84 | F 97% | 0.59 | 0.54 | 0.19 | 0.44 |
| 90 | 13.03 | F 96% | 0.49 | 0.41 | 0.20 | 0.37 |
| 91 | 13.25 | F 94% | 0.25 | 0.28 | 0.17 | 0.23 |
| 92 | 14.11 | F 99% | 2.19 | 0.24 | 0.18 | 0.87 |
| 93 | 14.17 | F 98% | 1.06 | 0.33 | 0.59 | 0.66 |
| 94 | 14.56 | F 97% | 0.85 | 0.40 | 0.52 | 0.59 |
| 95 | 14.82 | F 96% | 0.38 | 0.94 | 0.19 | 0.51 |
| 96 | 15.55 | F 95% | 0.28 | 0.70 | 0.39 | 0.45 |
| 97 | 16.05 | F 92% | 0.30 | −0.19 | 0.25 | 0.12 |
| 98 | 16.20 | F 86% | 0.45 | 0.40 | 0.41 | 0.42 |
| 99 | 16.47 | F 84% | 0.41 | 0.50 | 0.55 | 0.49 |
| 100 | 16.65 | F 93% | 0.17 | 0.62 | 0.46 | 0.42 |
| 101 | 16.92 | F 94% | 0.30 | 0.32 | 0.47 | 0.36 |
| 102 | 17.23 | F 88% | 0.08 | 0.23 | 0.34 | 0.22 |
| 103 | 17.33 | F 86% | 0.17 | 0.23 | 0.49 | 0.30 |
| 104 | 17.63 | F 81% | 0.29 | 0.26 | 0.83 | 0.46 |
| 105 | 18.00 | F 90% | 0.10 | 0.41 | 0.27 | 0.26 |
| 106 | 18.18 | F 83% | 0.27 | 0.38 | 0.22 | 0.29 |
| 107 | 18.64 | F 86% | 0.12 | 0.21 | 0.33 | 0.22 |
| 108 | 18.90 | F 91% | 0.68 | −0.03 | 0.18 | 0.28 |
| 109 | 19.18 | F 94% | 0.39 | 0.19 | 0.15 | 0.24 |
| 110 | 19.34 | F 94% | 0.33 | −0.03 | 0.15 | 0.15 |
| 111 | 19.72 | F 95% | 0.16 | 0.37 | 0.19 | 0.24 |
| 112 | 20.17 | F 82% | −0.06 | −0.03 | −0.16 | −0.08 |
| 113 | 20.46 | F 94% | 0.02 | 0.06 | 0.09 | 0.06 |
| 114 | 21.21 | F 85% | 0.03 | −0.05 | 0.05 | 0.01 |
| 115 | 21.37 | F 85% | 0.05 | −0.11 | 0.08 | 0.01 |
| 116 | 21.73 | F 82% | 0.12 | 0.03 | 0.18 | 0.11 |
| 117 | 21.80 | F 83% | 0.12 | 0.06 | 0.18 | 0.12 |
| 118 | 21.88 | F 84% | 0.14 | 0.04 | −0.02 | 0.05 |
| 119 | 22.47 | F 78% | 0.01 | 0.03 | 0.11 | 0.05 |
| 120 | 22.94 | F 79% | 0.05 | −0.02 | −0.06 | −0.01 |

Over the whole mesh, with the branches numbered by frequency at each wave vector:

| Branch | Range (THz) | Mean γ | Its standard deviation | Heat capacity at 300 K (k) | Mostly |
| --- | --- | --- | --- | --- | --- |
| 1 | 0.13 to 0.82 | −0.44 | 1.37 | 0.999 | F 47% |
| 2 | 0.16 to 0.97 | 0.81 | 0.90 | 0.999 | F 47% |
| 3 | 0.25 to 1.13 | 1.09 | 0.87 | 0.998 | F 48% |
| 4 | 0.90 to 1.25 | 1.18 | 0.66 | 0.997 | F 50% |
| 5 | 1.04 to 1.36 | 1.45 | 0.66 | 0.997 | F 52% |
| 6 | 1.15 to 1.44 | 1.36 | 0.62 | 0.996 | F 54% |
| 7 | 1.31 to 1.52 | 1.38 | 0.67 | 0.996 | F 55% |
| 8 | 1.41 to 1.65 | 1.72 | 0.73 | 0.995 | F 55% |
| 9 | 1.47 to 1.71 | 1.81 | 0.60 | 0.995 | F 55% |
| 10 | 1.59 to 1.78 | 1.73 | 0.46 | 0.994 | F 54% |
| 11 | 1.65 to 1.87 | 1.80 | 0.44 | 0.993 | F 57% |
| 12 | 1.75 to 1.92 | 1.63 | 0.43 | 0.993 | F 59% |
| 13 | 1.79 to 2.00 | 1.51 | 0.36 | 0.992 | F 58% |
| 14 | 1.93 to 2.10 | 1.62 | 0.36 | 0.991 | F 58% |
| 15 | 2.01 to 2.17 | 1.92 | 0.36 | 0.991 | F 60% |
| 16 | 2.09 to 2.25 | 2.01 | 0.36 | 0.990 | F 64% |
| 17 | 2.18 to 2.37 | 1.72 | 0.42 | 0.989 | F 62% |
| 18 | 2.25 to 2.45 | 1.65 | 0.30 | 0.988 | F 59% |
| 19 | 2.33 to 2.53 | 1.59 | 0.34 | 0.987 | F 61% |
| 20 | 2.43 to 2.64 | 1.52 | 0.31 | 0.986 | F 58% |
| 21 | 2.54 to 2.71 | 1.61 | 0.31 | 0.985 | F 58% |
| 22 | 2.64 to 2.85 | 1.46 | 0.37 | 0.984 | F 61% |
| 23 | 2.75 to 2.95 | 1.18 | 0.27 | 0.983 | F 64% |
| 24 | 2.84 to 3.06 | 1.23 | 0.39 | 0.982 | F 62% |
| 25 | 2.97 to 3.15 | 1.27 | 0.42 | 0.980 | F 59% |
| 26 | 3.09 to 3.29 | 1.00 | 0.25 | 0.978 | F 65% |
| 27 | 3.27 to 3.45 | 0.76 | 0.19 | 0.977 | F 65% |
| 28 | 3.36 to 3.52 | 0.82 | 0.24 | 0.975 | F 68% |
| 29 | 3.45 to 3.67 | 0.63 | 0.23 | 0.974 | F 69% |
| 30 | 3.52 to 3.76 | 0.68 | 0.30 | 0.972 | F 70% |
| 31 | 3.71 to 3.88 | 0.75 | 0.27 | 0.970 | F 71% |
| 32 | 3.81 to 3.98 | 0.65 | 0.30 | 0.968 | F 72% |
| 33 | 3.97 to 4.12 | 0.81 | 0.25 | 0.966 | F 77% |
| 34 | 4.09 to 4.23 | 0.77 | 0.21 | 0.964 | F 78% |
| 35 | 4.20 to 4.38 | 0.76 | 0.22 | 0.962 | F 80% |
| 36 | 4.35 to 4.56 | 0.40 | 0.11 | 0.958 | F 71% |
| 37 | 4.55 to 4.74 | 0.57 | 0.15 | 0.955 | F 80% |
| 38 | 4.67 to 4.88 | 0.83 | 0.21 | 0.953 | F 80% |
| 39 | 4.79 to 5.01 | 1.13 | 0.29 | 0.950 | F 85% |
| 40 | 4.99 to 5.12 | 0.49 | 0.17 | 0.947 | F 89% |
| 41 | 5.07 to 5.19 | 0.62 | 0.18 | 0.946 | F 83% |
| 42 | 5.18 to 5.29 | 0.21 | 0.14 | 0.944 | F 89% |
| 43 | 5.29 to 5.52 | 0.65 | 0.11 | 0.940 | F 84% |
| 44 | 5.57 to 5.71 | 0.46 | 0.07 | 0.935 | F 92% |
| 45 | 5.68 to 5.82 | 0.49 | 0.17 | 0.932 | F 90% |
| 46 | 5.74 to 5.93 | 0.61 | 0.12 | 0.930 | F 85% |
| 47 | 5.92 to 6.09 | 0.35 | 0.07 | 0.927 | F 96% |
| 48 | 6.01 to 6.15 | 0.55 | 0.07 | 0.925 | F 92% |
| 49 | 6.12 to 6.20 | 0.56 | 0.05 | 0.923 | F 95% |
| 50 | 6.21 to 6.31 | 0.58 | 0.07 | 0.921 | F 95% |
| 51 | 6.28 to 6.45 | 0.46 | 0.05 | 0.918 | F 95% |
| 52 | 6.50 to 6.73 | 0.67 | 0.05 | 0.911 | F 93% |
| 53 | 6.79 to 6.89 | 0.27 | 0.08 | 0.906 | F 92% |
| 54 | 6.89 to 7.04 | 0.32 | 0.13 | 0.903 | F 93% |
| 55 | 6.97 to 7.13 | 0.35 | 0.12 | 0.900 | F 94% |
| 56 | 7.11 to 7.22 | 0.27 | 0.06 | 0.897 | F 93% |
| 57 | 7.41 to 7.56 | 0.25 | 0.03 | 0.889 | F 94% |
| 58 | 7.78 to 7.88 | 0.03 | 0.03 | 0.879 | F 87% |
| 59 | 7.88 to 7.96 | 0.02 | 0.03 | 0.877 | F 92% |
| 60 | 7.97 to 8.03 | 0.12 | 0.02 | 0.874 | F 91% |
| 61 | 8.10 to 8.16 | 0.22 | 0.04 | 0.870 | F 89% |
| 62 | 8.17 to 8.25 | 0.23 | 0.06 | 0.868 | F 87% |
| 63 | 8.21 to 8.32 | 0.19 | 0.05 | 0.866 | F 83% |
| 64 | 8.25 to 8.37 | 0.24 | 0.05 | 0.865 | F 84% |
| 65 | 8.32 to 8.45 | 0.25 | 0.05 | 0.863 | F 86% |
| 66 | 8.39 to 8.52 | 0.22 | 0.05 | 0.861 | F 84% |
| 67 | 8.50 to 8.62 | 0.24 | 0.04 | 0.857 | F 83% |
| 68 | 8.57 to 8.76 | 0.23 | 0.04 | 0.855 | F 86% |
| 69 | 8.71 to 8.90 | 0.29 | 0.02 | 0.850 | F 90% |
| 70 | 8.83 to 8.99 | 0.29 | 0.04 | 0.847 | F 85% |
| 71 | 8.98 to 9.11 | 0.33 | 0.03 | 0.842 | F 86% |
| 72 | 9.10 to 9.21 | 0.34 | 0.05 | 0.839 | F 91% |
| 73 | 9.21 to 9.32 | 0.41 | 0.09 | 0.836 | F 85% |
| 74 | 9.28 to 9.41 | 0.46 | 0.10 | 0.833 | F 85% |
| 75 | 9.37 to 9.51 | 0.40 | 0.07 | 0.830 | F 89% |
| 76 | 9.46 to 9.57 | 0.38 | 0.08 | 0.827 | F 88% |
| 77 | 9.54 to 9.69 | 0.41 | 0.09 | 0.824 | F 87% |
| 78 | 9.64 to 9.83 | 0.42 | 0.07 | 0.821 | F 83% |
| 79 | 9.77 to 9.92 | 0.32 | 0.05 | 0.816 | F 86% |
| 80 | 9.86 to 10.03 | 0.33 | 0.04 | 0.813 | F 86% |
| 81 | 10.02 to 10.18 | 0.19 | 0.06 | 0.808 | F 84% |
| 82 | 10.24 to 10.46 | 0.34 | 0.07 | 0.800 | F 78% |
| 83 | 10.53 to 10.98 | 0.15 | 0.11 | 0.787 | F 81% |
| 84 | 10.80 to 11.17 | 0.31 | 0.09 | 0.778 | F 77% |
| 85 | 11.14 to 11.29 | 0.33 | 0.07 | 0.769 | F 84% |
| 86 | 11.28 to 11.53 | 0.13 | 0.08 | 0.763 | F 87% |
| 87 | 11.48 to 11.87 | 0.19 | 0.06 | 0.756 | F 84% |
| 88 | 11.89 to 12.70 | 0.19 | 0.04 | 0.737 | F 90% |
| 89 | 12.53 to 12.85 | 0.22 | 0.10 | 0.716 | F 96% |
| 90 | 12.93 to 13.20 | 0.61 | 0.11 | 0.705 | F 94% |
| 91 | 13.21 to 13.42 | 0.28 | 0.08 | 0.694 | F 95% |
| 92 | 13.69 to 14.20 | 0.57 | 0.13 | 0.672 | F 98% |
| 93 | 13.96 to 14.34 | 0.56 | 0.13 | 0.664 | F 97% |
| 94 | 14.45 to 14.71 | 0.59 | 0.01 | 0.648 | F 97% |
| 95 | 14.73 to 14.97 | 0.50 | 0.04 | 0.638 | F 97% |
| 96 | 15.57 to 15.81 | 0.39 | 0.08 | 0.606 | F 95% |
| 97 | 15.81 to 16.14 | 0.23 | 0.08 | 0.596 | F 93% |
| 98 | 16.23 to 16.42 | 0.39 | 0.07 | 0.583 | F 93% |
| 99 | 16.39 to 16.59 | 0.46 | 0.04 | 0.578 | F 88% |
| 100 | 16.56 to 16.93 | 0.40 | 0.04 | 0.567 | F 92% |
| 101 | 16.93 to 17.24 | 0.35 | 0.07 | 0.554 | F 87% |
| 102 | 17.20 to 17.35 | 0.25 | 0.06 | 0.549 | F 90% |
| 103 | 17.31 to 17.62 | 0.41 | 0.08 | 0.541 | F 84% |
| 104 | 17.61 to 17.91 | 0.38 | 0.03 | 0.530 | F 83% |
| 105 | 17.91 to 18.31 | 0.32 | 0.03 | 0.520 | F 86% |
| 106 | 18.17 to 18.80 | 0.29 | 0.05 | 0.503 | F 87% |
| 107 | 18.60 to 18.97 | 0.23 | 0.03 | 0.494 | F 89% |
| 108 | 18.90 to 19.16 | 0.28 | 0.03 | 0.486 | F 91% |
| 109 | 19.08 to 19.45 | 0.18 | 0.04 | 0.478 | F 91% |
| 110 | 19.35 to 19.66 | 0.14 | 0.04 | 0.470 | F 90% |
| 111 | 19.67 to 19.99 | 0.22 | 0.03 | 0.461 | F 92% |
| 112 | 20.18 to 20.44 | 0.01 | 0.05 | 0.442 | F 86% |
| 113 | 20.44 to 20.52 | 0.06 | 0.02 | 0.438 | F 90% |
| 114 | 21.20 to 21.32 | 0.02 | 0.01 | 0.413 | F 85% |
| 115 | 21.34 to 21.63 | 0.02 | 0.01 | 0.408 | F 84% |
| 116 | 21.72 to 21.80 | 0.09 | 0.02 | 0.397 | F 83% |
| 117 | 21.78 to 21.88 | 0.10 | 0.01 | 0.395 | F 83% |
| 118 | 21.87 to 22.21 | 0.09 | 0.01 | 0.390 | F 81% |
| 119 | 22.47 to 22.72 | 0.05 | 0.01 | 0.372 | F 78% |
| 120 | 22.95 to 23.11 | 0.00 | 0.00 | 0.359 | F 78% |

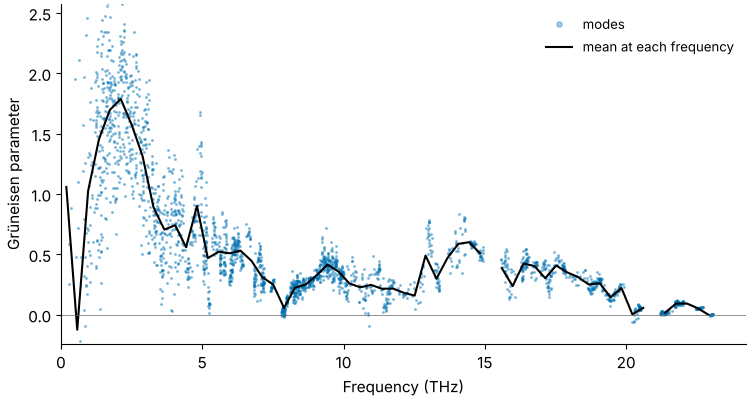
The volume Grüneisen parameters of 2,500 modes of S4 picked at random from the mesh, of which 21 lie outside the plot. A positive one softens as the crystal swells. Modes with a negative one hold 1.9% of the heat capacity at 300 K.

#### Expansion to first order

Warming at a fixed cell builds up a thermal pressure, positive in compression, whose slope with temperature is Σ c·γᵢ/V over the modes, where c is a mode's heat capacity. Letting the cell yield turns that into α = S·Σ c·γ/V. At 300 K, Cv = 2.4369 k per atom and V = 14.895 Å³ per atom, so Cv/V = 2.2587 MPa/K.

| Direction | γ, weighted by heat capacity | Thermal pressure's slope (MPa/K) | α (10⁻⁶/K) |
| --- | --- | --- | --- |
| xx | 0.659 | 1.488 | 16.18 |
| yy | 0.617 | 1.394 | 49.96 |
| zz | 0.729 | 1.646 | 29.53 |
| yz | −0.065 | −0.148 | −54.47 |
| xz | 0.079 | 0.178 | 21.92 |
| xy | −0.010 | −0.022 | 117.89 |

The first three add up to a volume coefficient of 95.7×10⁻⁶/K, and the shears are engineering strains. The tensor's principal values are −37.9, 35.5, 98.0×10⁻⁶/K. Zero-point motion alone swells the static cell by 1.09% in volume. The heat capacity at constant pressure adds T·V·α·C·α, which is 0.0491 k per atom at 300 K.

| T (K) | γ = αBV/Cv | α along a (10⁻⁶/K) | along b | along c | α volume | Volume over the static one (%) | Cp (J/(K mol of atoms)) |
| --- | --- | --- | --- | --- | --- | --- | --- |
| 30 | 1.442 | 4.77 | 21.30 | 11.38 | 28.50 | 1.118 | 2.865 |
| 40 | 1.402 | 6.41 | 30.41 | 15.73 | 40.14 | 1.152 | 4.156 |
| 50 | 1.328 | 7.65 | 37.40 | 19.01 | 49.10 | 1.197 | 5.370 |
| 75 | 1.143 | 9.78 | 48.95 | 24.37 | 64.10 | 1.340 | 8.166 |
| 100 | 1.008 | 11.25 | 55.88 | 27.58 | 73.33 | 1.513 | 10.614 |
| 125 | 0.915 | 12.37 | 60.38 | 29.70 | 79.56 | 1.704 | 12.701 |
| 150 | 0.850 | 13.26 | 63.45 | 31.23 | 84.03 | 1.909 | 14.468 |
| 200 | 0.766 | 14.57 | 67.18 | 33.27 | 89.89 | 2.345 | 17.234 |
| 250 | 0.716 | 15.44 | 69.20 | 34.53 | 93.42 | 2.804 | 19.226 |
| 300 | 0.684 | 16.02 | 70.38 | 35.36 | 95.67 | 3.277 | 20.669 |
| 350 | 0.662 | 16.43 | 71.12 | 35.92 | 97.17 | 3.760 | 21.733 |

Under 30 K the mesh is too coarse for the few modes that count. By 400 K the strain from warming has passed 1.7% in the mean or 3% in one direction, and a theory of first order gives no value.

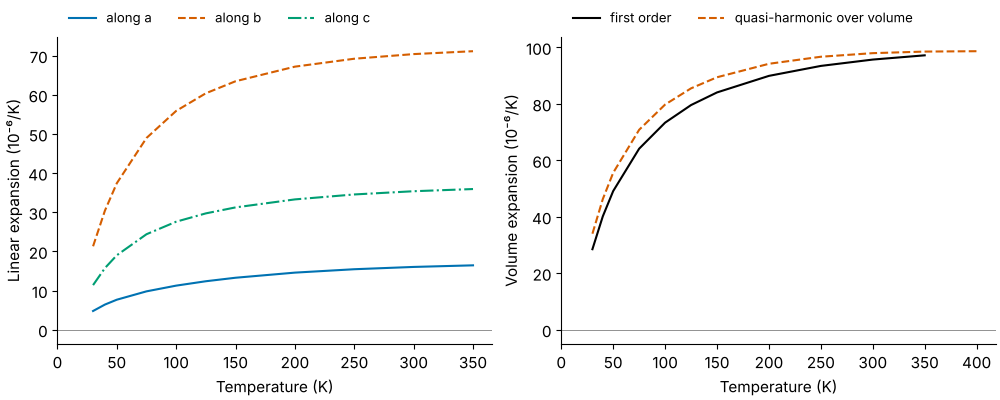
The coefficients of thermal expansion of S4, along the conventional cell's axes to first order (left) and of its volume (right). The first-order curves end before the strain from warming passes 1.7% in the mean or 3% in one direction. The quasi-harmonic curve ends where its least free energy leaves the volumes in the fit, or at 1,000 K.

#### The quasi-harmonic approximation over volume

At each of these volumes the cell's shape and the atoms were relaxed in the static potential, and the phonons were calculated again. Energies are in meV per atom, the static one being measured from the static minimum.

| Change (%) | Volume (Å³/atom) | Static energy | Static pressure (GPa) | Lowest mode (THz) | Mean (THz) | Phonons' free energy at 0 K | 300 K | 600 K | 900 K | In the fit |
| --- | --- | --- | --- | --- | --- | --- | --- | --- | --- | --- |
| −3.5 | 14.374 | 0.91 | 0.506 | 0.15 | 9.111 | 56.52 | 16.10 | −89.39 | −232.53 | yes |
| −2.0 | 14.598 | 0.31 | 0.342 | 0.15 | 9.072 | 56.28 | 15.22 | −91.09 | −235.06 | yes |
| −1.0 | 14.747 | 0.08 | 0.166 | 0.15 | 9.044 | 56.11 | 14.75 | −91.98 | −236.38 | yes |
| 0.0 | 14.895 | 0.00 | 0.000 | 0.15 | 9.017 | 55.94 | 14.27 | −92.91 | −237.76 | yes |
| 1.0 | 15.044 | 0.07 | −0.159 | 0.13 | 8.991 | 55.78 | 13.77 | −93.85 | −239.16 | yes |
| 2.0 | 15.193 | 0.29 | −0.310 | 0.12 | 8.965 | 55.62 | 13.25 | −94.85 | −240.64 | yes |
| 3.5 | 15.417 | 0.88 | −0.528 | 0.09 | 8.928 | 55.39 | 12.51 | −96.26 | −242.74 | yes |
| 5.0 | 15.640 | 1.77 | −0.748 | 0.06 | 8.891 | 55.16 | 11.75 | −97.71 | −244.88 | yes |
| 7.0 | 15.938 | 3.43 | −1.041 | 0.05i | 8.844 | 54.86 | 10.81 | −99.48 | −247.51 | no |
| 9.5 | 16.311 | 6.27 | −1.399 | 0.10i | 8.791 | 54.54 | 9.82 | −101.36 | −250.30 | no |

Modes that are imaginary or under 0.1 THz are left out of the sums, and take their entropy with them. So the fit uses the longest run of volumes round the static one in which a real lowest mode keeps a third of its frequency, the share that is left out changes by under 0.05%, the cell relaxed, and the results lie on smooth curves.

The static energy is fitted by a third-order Birch–Murnaghan curve, which gives the calculated pressures within 0.06 GPa, and the phonons' free energy by a parabola, which misses it at 300 K by at most 0.059 meV per atom. Their sum F is least at the equilibrium volume. There B = V·∂²F/∂V², α = (∂s/∂V)/B with s the entropy, and Cp = Cv + T·V·B·α².

| T (K) | Volume (Å³/atom) | B (GPa) | α volume (10⁻⁶/K) | The same to first order | Cp (J/(K mol of atoms)) |
| --- | --- | --- | --- | --- | --- |
| 0 | 15.0626 | 15.8 | 0.0 | 0.0 | 0.000 |
| 50 | 15.0819 | 15.7 | 55.6 | 49.1 | 5.448 |
| 75 | 15.1059 | 15.7 | 70.8 | 64.1 | 8.243 |
| 100 | 15.1347 | 15.7 | 79.7 | 73.3 | 10.692 |
| 125 | 15.1661 | 15.7 | 85.5 | 79.6 | 12.779 |
| 150 | 15.1993 | 15.7 | 89.4 | 84.0 | 14.546 |
| 200 | 15.2693 | 15.7 | 94.2 | 89.9 | 17.311 |
| 250 | 15.3424 | 15.8 | 96.7 | 93.4 | 19.298 |
| 300 | 15.4174 | 15.8 | 97.9 | 95.7 | 20.736 |
| 350 | 15.4934 | 15.9 | 98.5 | 97.2 | 21.793 |
| 400 | 15.5700 | 15.9 | 98.6 | none | 22.586 |

By 450 K the least free energy has left the volumes in the fit, and no value is given.

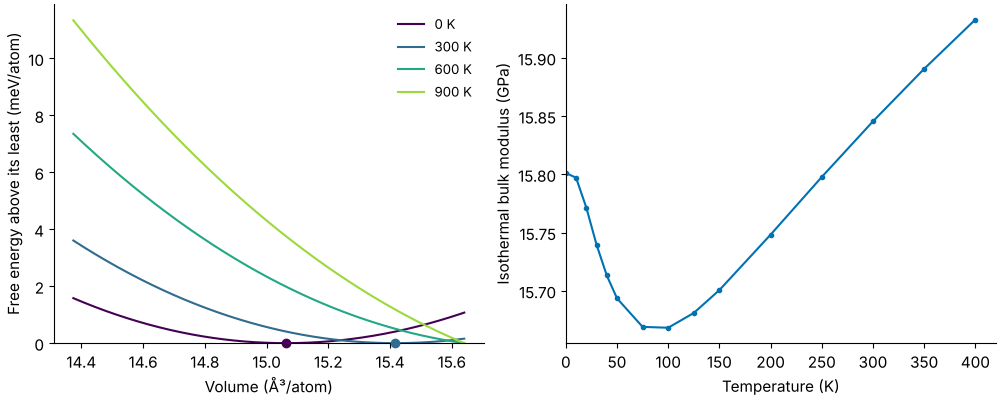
The fitted quasi-harmonic free energy of S4 against volume, each curve measured from its own lowest value, with a dot on each minimum that lies inside the range (left). The bulk modulus is the curvature at the minimum (right).

#### Error bars

The first-order calculation was repeated with a supercell of 1280 atoms, a mesh of 6×6×6 and strains of ±1.0%. Its lowest mode is 0.40i THz. At 300 K the two runs give the following.

| Run | α along a (10⁻⁶/K) | along b | along c | α volume | γ = αBV/Cv | Static B (GPa) | Cp (J/(K mol of atoms)) | Entropy (J/(K mol of atoms)) |
| --- | --- | --- | --- | --- | --- | --- | --- | --- |
| Main | 16.02 | 70.38 | 35.36 | 95.67 | 0.68 | 16.14 | 20.67 | 26.11 |
| Repeated | 15.86 | 74.38 | 35.30 | 98.70 | 0.70 | 16.08 | 20.68 | 26.09 |

The fit over volume was repeated without an outer volume.

| Fit | B (GPa) | α volume (10⁻⁶/K) |
| --- | --- | --- |
| All volumes | 15.85 | 97.94 |
| Without the smallest | 14.24 | 112.84 |
| Without the largest | 16.73 | 89.69 |

The potential was tested against r²SCAN+rVV10 in a cell of 40 atoms of S4, at rest and with every atom moved at random by about 0.06 Å along each axis, one way and then the opposite way. The part of the forces that changes sign is harmonic, and the part that keeps its sign is anharmonic.

| Part | DFT's rms force (eV/Å) | The potential's over DFT's, by least squares | Rms miss |
| --- | --- | --- | --- |
| Harmonic | 1.3319 | 0.97 | 6% |
| Anharmonic | 0.3511 | 0.97 | 4% |

Scaling each set of constants to match DFT gives a further row. The expansion goes as the cubic constants over the square of the harmonic ones, γ as their plain ratio, B as the harmonic ones, and the entropy as −1.5R times their logarithm.

| Value | Source | Arithmetic | Change |
| --- | --- | --- | --- |
| Volume expansion, first order (10⁻⁶/K) | supercell, mesh and strain | 98.70 − 95.67 | 3.03 |
| Volume expansion, first order (10⁻⁶/K) | the two theories | 97.94 − 95.67 | 2.27 |
| Volume expansion, first order (10⁻⁶/K) | the potential against DFT | 95.67 × (0.97²/0.97 − 1) | −2.87 |
| Volume expansion, quasi-harmonic over volume (10⁻⁶/K) | the two theories | 95.67 − 97.94 | −2.27 |
| Volume expansion, quasi-harmonic over volume (10⁻⁶/K) | the fit's range | 112.84 − 97.94 | 14.90 |
| Volume expansion, quasi-harmonic over volume (10⁻⁶/K) | the potential against DFT | 97.94 × (0.97²/0.97 − 1) | −2.94 |
| Grüneisen parameter, αBV/Cv | supercell, mesh and strain | 0.70 − 0.68 | 0.02 |
| Grüneisen parameter, αBV/Cv | the two theories | 2.27 × 0.0071, which is BV/Cv in 10⁶ K | 0.02 |
| Grüneisen parameter, αBV/Cv | the potential against DFT | 0.68 × (0.97/0.97 − 1) | 0.00 |
| Cp (J/(K mol of atoms)) | supercell, mesh and strain | 20.68 − 20.67 | 0.01 |
| Cp (J/(K mol of atoms)) | the expansion's bar | 2 × 4.75/171.43 × 0.41, which is Cp − Cv; 171.43 is the sum of the principal expansions without their signs | 0.02 |
| Vibrational entropy (J/(K mol of atoms)) | supercell, mesh and strain | 26.09 − 26.11 | −0.02 |
| Vibrational entropy (J/(K mol of atoms)) | the potential against DFT | 1.5R × ln 0.97 | −0.38 |
| Static bulk modulus (GPa) | supercell, mesh and strain | 16.08 − 16.14 | −0.06 |
| Static bulk modulus (GPa) | the potential against DFT | 16.14 × (1/0.97 − 1) | 0.50 |
| Bulk modulus, quasi-harmonic over volume (GPa) | the fit's range | 14.24 − 15.85 | −1.61 |
| Bulk modulus, quasi-harmonic over volume (GPa) | the potential against DFT | 15.85 × (1/0.97 − 1) | 0.49 |

A value's bar is the root of the sum of the squares of its changes, and at least one in the last place that is printed.

### The polymorph's values

| At 300 K | Value | Error bar | The bar covers |
| --- | --- | --- | --- |
| Volume expansion, first order (10⁻⁶/K) | 95.7 | ±4.8 | supercell, mesh and strain; the two theories; the potential against DFT |
| Volume expansion, quasi-harmonic over volume (10⁻⁶/K) | 97.9 | ±15.4 | the two theories; the fit's range; the potential against DFT |
| Grüneisen parameter, αBV/Cv | 0.68 | ±0.03 | supercell, mesh and strain; the two theories; the potential against DFT |
| Cp (J/(K mol of atoms)) | 20.67 | ±0.02 | supercell, mesh and strain; the expansion's bar |
| Vibrational entropy (J/(K mol of atoms)) | 26.11 | ±0.38 | supercell, mesh and strain; the potential against DFT |
| Static bulk modulus (GPa) | 16.1 | ±0.5 | supercell, mesh and strain; the potential against DFT |
| Bulk modulus, quasi-harmonic over volume (GPa) | 15.8 | ±1.7 | the fit's range; the potential against DFT |
| Cp (J/(g K)) | 0.474 | ±0.001 | supercell, mesh and strain; the expansion's bar |
| Debye temperature of the hot limit, from the mean square frequency (K) | 680 | not calculated | nothing |

The linear expansion of S4 at 300 K, to first order and in 10⁻⁶/K, is:

| Run | Along a | Along b | Along c | Least principal value | Middle | Greatest |
| --- | --- | --- | --- | --- | --- | --- |
| Main | 16.0 | 70.4 | 35.4 | −37.9 | 35.5 | 98.0 |
| Repeated with other settings | 15.9 | 74.4 | 35.3 | −39.9 | 35.6 | 103.1 |

As a test, six supercells were drawn from the harmonic phonons' own distribution of displacements, with zero-point motion. This is the rms force that the harmonic constants miss in them, as a share of the whole, at the first of 100, 300 and 600 K where it passes 40%. The test's supercell is smaller than the phonons', and has harmonic constants of its own. A large share need not shift an element's mean frequency much.

| T (K) | All atoms of S4 | F | Ge | Sb | Bi |
| --- | --- | --- | --- | --- | --- |
| 300 | 38% | 42% | 31% | 33% | 39% |
| 600 | 54% | 59% | 40% | 46% | 47% |

No bar covers anharmonicity beyond the quasi-harmonic level or the functional's error. The test against DFT enters only as overall ratios of the forces in a fixed cell, and strains nothing, so the potential's error can be far over these bars, most of all in the bulk modulus. For these phonons DFT's structure of S4 was relaxed afresh in the learned potential, which changed it by 2.4% in volume and up to 0.35 Å in an atom's place. The phonons are those of the result, which can differ from the search's structure too. With the force constants interpolated between the supercell's own wave vectors, S4 has imaginary modes down to 0.07i THz, which are left out of any sum that meets them. At q = (0, 1/8, 0) in the conventional cell's reciprocal axes, interpolation gives 0.07i THz, and a supercell that holds that wave vector gives 0.12 THz. So that mode is an artefact of the interpolation. In S4 54% of the rms force at 600 K isn't harmonic, so its values at that temperature and above are rough. For F in S4 42% of the rms force isn't harmonic at 300 K, so that element's motion is rough from there. No separate long-range electric term is added to the phonons, so the splitting of longitudinal from transverse optical modes is missing at Γ and rough near it. Values above room temperature assume that the phase survives.

## Powder patterns and thermal motion of polymorph S4

DFT here is VASP in r²SCAN+rVV10.

The phonons here are calculated in the learned interatomic potential that was used for the structure search.

A powder pattern is how a laboratory would recognise the phase. The lines' places follow from the cell by Bragg's law, λ = 2d sin θ, and their strengths from the structure factor F = Σ f·exp(−2π² g·U·g)·exp(2πi g·r), summed over the atoms. Here g is the reciprocal vector of length 1/d, r an atom's place, U its tensor of mean square displacements, and f its scattering strength. For X-rays f starts at the atomic number and falls with sin θ/λ, and for neutrons it's a fixed length, which doesn't grow with the atomic number. Both come from standard tables for neutral, natural atoms. The wavelength is set to λ = 1.5406 Å (copper Kα₁) throughout.

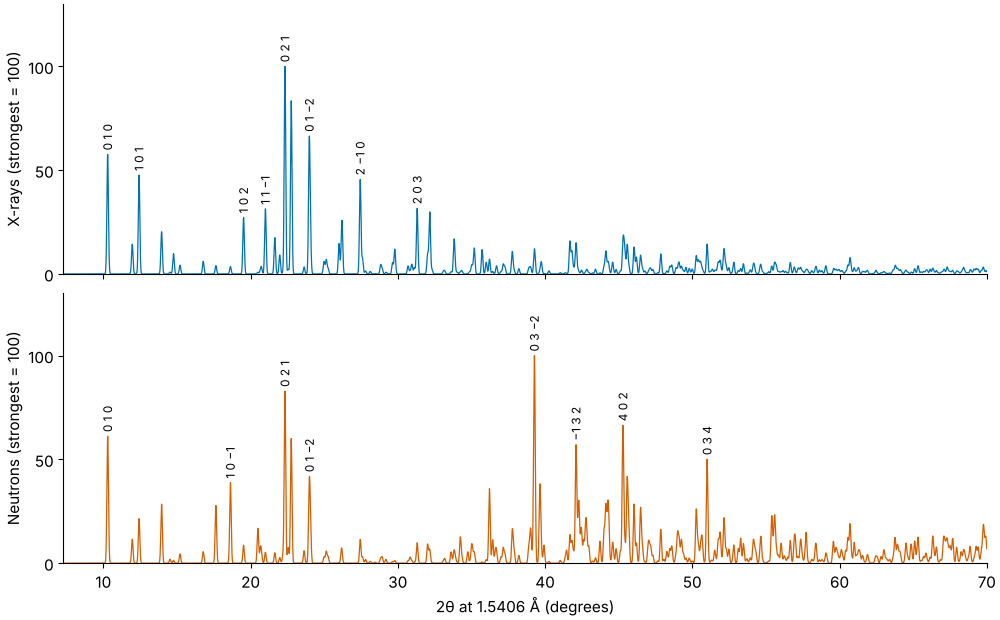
The calculated powder pattern of S4, for X-rays (top) and neutrons (bottom). Lines are given a full width of 0.12°, and some strong peaks are labelled, in the conventional cell of S4, by the reflection that adds the most at their top.

### Polymorph S4

DFT's static cell, in P1, has a = 8.096, b = 8.566 and c = 9.272 Å, with α = 81.5°, β = 66.7° and γ = 81.8°. The thermal strain comes from the learned potential's phonons in twelve strained cells. To first order it is the elastic compliance times Σ E·γ/V, where E is a mode's energy with its zero-point part, γ its Grüneisen tensor and V the volume. At 300 K that gives 0.51%, 2.20% and 1.22% along a, b and c. The cell then has a = 8.139, b = 8.756 and c = 9.384 Å, with α = 81.5°, β = 66.3° and γ = 79.9°, which is 3.3% larger in volume. The fractional coordinates are left as DFT's.

#### Thermal motion

An atom of mass m has U = Σ E·e·e*/(m·ω²), averaged over the mesh's wave vectors and summed over the branches, where E is a mode's energy with its zero-point part and e the atom's part of its eigenvector. These come from the learned potential's harmonic phonons, on a mesh of 8×8×8. A finite mesh misses a little of the longest waves' motion. At 300 K the distinct sites have the following, in Å², with B = 8π²U for the mean.

| Element and Wyckoff letter | x | y | z | Least U | Middle | Greatest | Mean U | B |
| --- | --- | --- | --- | --- | --- | --- | --- | --- |
| F a | 0.8466 | 0.6665 | 0.1348 | 0.0205 | 0.0488 | 0.0495 | 0.0396 | 3.13 |
| F a | 0.8386 | 0.0680 | 0.1059 | 0.0132 | 0.0171 | 0.0232 | 0.0178 | 1.41 |
| F a | 0.7737 | 0.8854 | 0.9079 | 0.0181 | 0.0441 | 0.1025 | 0.0549 | 4.34 |
| F a | 0.6257 | 0.2821 | 0.0548 | 0.0104 | 0.0147 | 0.0407 | 0.0219 | 1.73 |
| F a | 0.5114 | 0.3892 | 0.4085 | 0.0197 | 0.0206 | 0.0558 | 0.0320 | 2.53 |
| F a | 0.4611 | 0.1015 | 0.3662 | 0.0094 | 0.0273 | 0.0330 | 0.0232 | 1.84 |
| F a | 0.1836 | 0.5410 | 0.5293 | 0.0109 | 0.0302 | 0.0441 | 0.0284 | 2.24 |
| F a | 0.2851 | 0.3163 | 0.2363 | 0.0122 | 0.0151 | 0.0228 | 0.0167 | 1.32 |
| F a | 0.6138 | 0.4321 | 0.8074 | 0.0126 | 0.0157 | 0.0378 | 0.0220 | 1.74 |
| F a | 0.0448 | 0.1380 | 0.2911 | 0.0088 | 0.0181 | 0.0355 | 0.0208 | 1.64 |
| F a | 0.3583 | 0.3984 | 0.7096 | 0.0148 | 0.0190 | 0.0610 | 0.0316 | 2.50 |
| F a | 0.8335 | 0.6979 | 0.6751 | 0.0130 | 0.0326 | 0.0395 | 0.0284 | 2.24 |
| F a | 0.1220 | 0.8559 | 0.0031 | 0.0156 | 0.0249 | 0.0796 | 0.0400 | 3.16 |
| F a | 0.1868 | 0.5318 | 0.0265 | 0.0124 | 0.0216 | 0.0710 | 0.0350 | 2.76 |
| F a | 0.3686 | 0.0574 | 0.1391 | 0.0115 | 0.0194 | 0.0221 | 0.0177 | 1.39 |
| F a | 0.1106 | 0.2240 | 0.9512 | 0.0111 | 0.0216 | 0.0410 | 0.0245 | 1.94 |
| F a | 0.9010 | 0.4532 | 0.8873 | 0.0147 | 0.0208 | 0.0312 | 0.0222 | 1.76 |
| F a | 0.2536 | 0.7016 | 0.2139 | 0.0230 | 0.0431 | 0.0759 | 0.0473 | 3.74 |
| F a | 0.5797 | 0.9071 | 0.5967 | 0.0195 | 0.0302 | 0.0452 | 0.0316 | 2.50 |
| F a | 0.9082 | 0.8444 | 0.3218 | 0.0126 | 0.0231 | 0.0568 | 0.0309 | 2.44 |
| F a | 0.5335 | 0.0815 | 0.8177 | 0.0126 | 0.0322 | 0.0927 | 0.0458 | 3.62 |
| F a | 0.4923 | 0.7563 | 0.8907 | 0.0169 | 0.0588 | 0.0873 | 0.0543 | 4.29 |
| F a | 0.2018 | 0.9276 | 0.4322 | 0.0156 | 0.0302 | 0.0369 | 0.0275 | 2.18 |
| F a | 0.6456 | 0.5802 | 0.5416 | 0.0119 | 0.0176 | 0.0311 | 0.0202 | 1.59 |
| F a | 0.8331 | 0.3303 | 0.1814 | 0.0135 | 0.0172 | 0.0248 | 0.0185 | 1.46 |
| F a | 0.8551 | 0.0000 | 0.5996 | 0.0162 | 0.0260 | 0.0302 | 0.0241 | 1.90 |
| F a | 0.4834 | 0.7079 | 0.3543 | 0.0147 | 0.0264 | 0.0889 | 0.0433 | 3.42 |
| F a | 0.7552 | 0.2815 | 0.5299 | 0.0125 | 0.0171 | 0.0347 | 0.0214 | 1.69 |
| F a | 0.1268 | 0.2165 | 0.5133 | 0.0117 | 0.0187 | 0.0277 | 0.0194 | 1.53 |
| F a | 0.3048 | 0.7097 | 0.6801 | 0.0186 | 0.0408 | 0.0742 | 0.0445 | 3.52 |
| F a | 0.8913 | 0.1938 | 0.8110 | 0.0121 | 0.0201 | 0.0267 | 0.0197 | 1.55 |
| F a | 0.9829 | 0.5274 | 0.3412 | 0.0150 | 0.0214 | 0.0374 | 0.0246 | 1.94 |
| Ge a | 0.2509 | 0.1136 | 0.3402 | 0.0077 | 0.0117 | 0.0154 | 0.0116 | 0.92 |
| Ge a | 0.8720 | 0.2612 | 0.9929 | 0.0089 | 0.0100 | 0.0215 | 0.0135 | 1.06 |
| Sb a | 0.4149 | 0.5630 | 0.5327 | 0.0092 | 0.0146 | 0.0188 | 0.0142 | 1.12 |
| Sb a | 0.0511 | 0.6954 | 0.1683 | 0.0106 | 0.0132 | 0.0252 | 0.0164 | 1.29 |
| Sb a | 0.6753 | 0.8798 | 0.7595 | 0.0120 | 0.0142 | 0.0297 | 0.0186 | 1.47 |
| Bi a | 0.8882 | 0.4241 | 0.6209 | 0.0107 | 0.0127 | 0.0133 | 0.0122 | 0.96 |
| Bi a | 0.7512 | 0.1120 | 0.3721 | 0.0086 | 0.0108 | 0.0163 | 0.0119 | 0.94 |
| Bi a | 0.3850 | 0.2983 | 0.9690 | 0.0088 | 0.0131 | 0.0161 | 0.0127 | 1.00 |

| T (K) | Mean U of F | Mean U of Ge | Mean U of Sb | Mean U of Bi |
| --- | --- | --- | --- | --- |
| 0 | 0.0051 | 0.0016 | 0.0016 | 0.0012 |
| 100 | 0.0113 | 0.0046 | 0.0057 | 0.0043 |
| 200 | 0.0203 | 0.0085 | 0.0110 | 0.0082 |
| 300 | 0.0297 | 0.0125 | 0.0164 | 0.0123 |
| 400 | 0.0392 | 0.0166 | 0.0218 | 0.0163 |
| 600 | 0.0584 | 0.0248 | 0.0327 | 0.0244 |
| 900 | 0.0873 | 0.0371 | 0.0489 | 0.0366 |

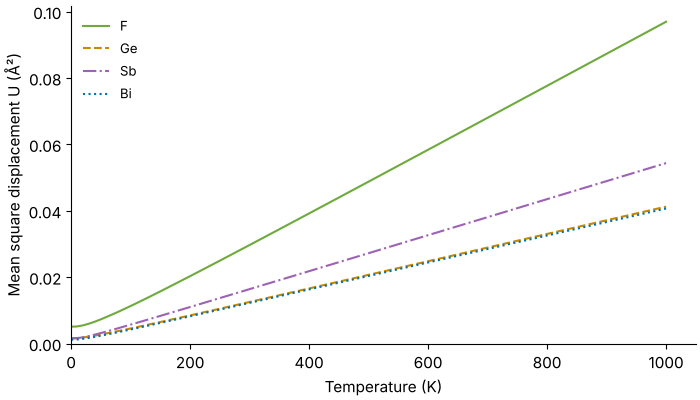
The harmonic mean square displacement along one direction in S4, averaged over directions and over each element's atoms. What remains at 0 K is zero-point motion.

#### The strongest X-ray line, worked through

For 0 2 1, d = 3.9773 Å, so 2θ = 22.33° and sin θ/λ = 0.1257 per Å. Each element's sum is over its atoms in the calculated cell of 40, and holds their phases and thermal factors.

| Element | f (electrons) | Sum, real part | Imaginary part |
| --- | --- | --- | --- |
| F | 7.94 | −2.674 | −1.404 |
| Ge | 28.50 | −1.865 | −0.497 |
| Sb | 45.62 | −2.422 | −1.295 |
| Bi | 76.41 | −2.675 | −0.761 |

Adding f times each sum gives |F| = 414.5 electrons. The line's strength is |F|² times the number of equivalent reflections, 2, times the Lorentz and polarisation factor (1 + cos²2θ)/(sin²θ·cos θ) = 50.4. Neutrons have the same form without the factor 1 + cos²2θ.

#### Lines

From 2θ = 3.1° to 70°, 399 distinct reflections reach 1% of the strongest for X-rays or for neutrons. These are the 150 strongest. Reflections that overlap are listed apart.

| h k l | d (Å) | 2θ (°) | Equivalents | X-ray F (electrons) | X-ray strength (strongest = 100) | Neutron F (fm) | Neutron strength (strongest = 100) |
| --- | --- | --- | --- | --- | --- | --- | --- |
| 0 1 0 | 8.5899 | 10.29 | 2 | 136.1 | 52.6 | 26.7 | 64.2 |
| 0 0 1 | 8.5615 | 10.32 | 2 | 49.0 | 6.8 | 12.0 | 12.8 |
| 1 0 0 | 7.3908 | 11.96 | 2 | 83.1 | 14.4 | 14.5 | 14.1 |
| 1 0 1 | 7.1177 | 12.43 | 2 | 157.5 | 48.0 | 20.6 | 26.2 |
| 0 1 1 | 6.3403 | 13.96 | 2 | 115.8 | 20.5 | 26.6 | 34.7 |
| 1 1 0 | 5.9944 | 14.77 | 2 | 85.2 | 9.9 | 6.1 | 1.6 |
| 1 −1 0 | 5.2785 | 16.78 | 2 | 76.3 | 6.1 | 14.1 | 6.8 |
| 1 −1 1 | 5.0226 | 17.64 | 2 | 65.5 | 4.1 | 33.1 | 33.9 |
| 1 0 −1 | 4.7586 | 18.63 | 2 | 64.8 | 3.6 | 41.2 | 47.4 |
| 1 0 2 | 4.5428 | 19.52 | 2 | 188.8 | 27.4 | 20.4 | 10.5 |
| 1 1 2 | 4.3299 | 20.50 | 2 | 35.0 | 0.9 | 29.8 | 20.5 |
| 0 2 0 | 4.2949 | 20.66 | 2 | 44.7 | 1.4 | 17.9 | 7.3 |
| 1 1 −1 | 4.2257 | 21.01 | 2 | 218.7 | 31.6 | 17.0 | 6.4 |
| −1 1 1 | 4.1022 | 21.65 | 2 | 168.6 | 17.7 | 17.1 | 6.1 |
| 1 2 1 | 4.0406 | 21.98 | 2 | 123.6 | 9.2 | 12.8 | 3.3 |
| 0 2 1 | 3.9773 | 22.33 | 2 | 414.5 | 100.0 | 71.5 | 100.0 |
| 1 2 0 | 3.9388 | 22.56 | 2 | 62.7 | 2.2 | 21.8 | 9.2 |
| 2 1 1 | 3.9037 | 22.76 | 2 | 387.8 | 84.1 | 62.4 | 73.4 |
| 1 −1 2 | 3.7615 | 23.63 | 2 | 80.6 | 3.4 | 20.4 | 7.3 |
| 0 1 −2 | 3.7072 | 23.98 | 2 | 349.2 | 61.1 | 49.9 | 42.5 |
| 2 0 0 | 3.6954 | 24.06 | 2 | 177.4 | 15.7 | 35.7 | 21.5 |
| 2 1 2 | 3.5397 | 25.14 | 2 | 122.7 | 6.8 | 20.9 | 6.8 |
| 1 2 2 | 3.4233 | 26.01 | 2 | 186.7 | 14.7 | 4.0 | 0.2 |
| 2 −1 1 | 3.4024 | 26.17 | 2 | 111.7 | 5.2 | 21.6 | 6.7 |
| 1 −2 1 | 3.3972 | 26.21 | 2 | 230.2 | 22.0 | 14.0 | 2.8 |
| 2 −1 0 | 3.2471 | 27.45 | 2 | 337.9 | 43.1 | 31.7 | 13.2 |
| 2 2 1 | 3.2291 | 27.60 | 2 | 139.9 | 7.3 | 16.6 | 3.6 |
| 1 1 −2 | 2.9953 | 29.80 | 2 | 146.1 | 6.8 | 8.5 | 0.8 |
| 2 0 3 | 2.8543 | 31.31 | 2 | 306.1 | 26.7 | 23.7 | 5.8 |
| 1 3 0 | 2.7930 | 32.02 | 2 | 176.7 | 8.5 | 33.1 | 10.8 |
| 0 1 3 | 2.7801 | 32.17 | 2 | 330.8 | 29.4 | 25.8 | 6.5 |
| 3 1 1 | 2.6639 | 33.62 | 2 | 66.6 | 1.1 | 27.0 | 6.6 |
| 0 3 −1 | 2.6484 | 33.82 | 2 | 234.3 | 13.2 | 27.7 | 6.8 |
| 3 0 2 | 2.6165 | 34.24 | 2 | 64.0 | 1.0 | 41.6 | 15.0 |
| −1 2 2 | 2.5795 | 34.75 | 2 | 19.9 | 0.1 | 28.1 | 6.7 |
| 1 −3 0 | 2.5618 | 35.00 | 2 | 95.8 | 2.1 | 27.5 | 6.3 |
| 2 2 −1 | 2.5481 | 35.19 | 2 | 235.9 | 12.3 | 26.5 | 5.8 |
| 2 −2 2 | 2.5113 | 35.73 | 2 | 234.9 | 11.8 | 9.0 | 0.6 |
| 2 3 2 | 2.4781 | 36.22 | 2 | 152.5 | 4.8 | 69.8 | 38.2 |
| 3 0 0 | 2.4636 | 36.44 | 2 | 77.0 | 1.2 | 42.0 | 13.7 |
| 2 3 0 | 2.4181 | 37.15 | 2 | 128.9 | 3.3 | 30.1 | 6.8 |
| 2 0 −2 | 2.3793 | 37.78 | 2 | 190.6 | 6.9 | 47.7 | 16.5 |
| 1 0 −3 | 2.3721 | 37.90 | 2 | 62.0 | 0.7 | 30.8 | 6.8 |
| 2 1 −2 | 2.3139 | 38.89 | 2 | 126.7 | 2.8 | 35.6 | 8.7 |
| 1 0 4 | 2.3079 | 39.00 | 2 | 113.4 | 2.3 | 44.0 | 13.3 |
| −1 1 3 | 2.3042 | 39.06 | 2 | 55.6 | 0.5 | 34.5 | 8.2 |
| 2 1 4 | 2.2939 | 39.24 | 2 | 123.5 | 2.7 | 75.5 | 38.7 |
| 0 3 −2 | 2.2914 | 39.29 | 2 | 224.6 | 8.7 | 115.5 | 90.4 |
| 2 0 4 | 2.2714 | 39.65 | 2 | 29.1 | 0.1 | 71.9 | 34.5 |
| 1 1 −3 | 2.2692 | 39.69 | 2 | 106.0 | 1.9 | 38.7 | 10.0 |
| 1 −3 2 | 2.2563 | 39.93 | 2 | 34.9 | 0.2 | 40.1 | 10.6 |
| 1 4 1 | 2.1760 | 41.46 | 2 | 40.9 | 0.3 | 34.2 | 7.2 |
| 2 2 4 | 2.1649 | 41.69 | 2 | 320.4 | 15.6 | 51.8 | 16.3 |
| 1 −1 4 | 2.1586 | 41.81 | 2 | 239.8 | 8.7 | 42.2 | 10.8 |
| −1 3 2 | 2.1445 | 42.10 | 2 | 291.1 | 12.6 | 104.9 | 65.8 |
| 3 1 −1 | 2.1377 | 42.24 | 2 | 59.4 | 0.5 | 40.5 | 9.8 |
| 2 −3 0 | 2.1350 | 42.30 | 2 | 50.9 | 0.4 | 69.2 | 28.4 |
| 3 3 1 | 2.1295 | 42.41 | 2 | 20.5 | 0.1 | 36.0 | 7.7 |
| 1 3 −2 | 2.1267 | 42.47 | 2 | 89.1 | 1.2 | 50.8 | 15.2 |
| 0 1 4 | 2.1197 | 42.62 | 2 | 34.4 | 0.2 | 47.4 | 13.2 |
| 0 3 3 | 2.1134 | 42.75 | 2 | 58.5 | 0.5 | 42.9 | 10.7 |
| 2 2 −2 | 2.1128 | 42.76 | 2 | 53.4 | 0.4 | 44.4 | 11.5 |
| 3 −2 1 | 2.1091 | 42.84 | 2 | 116.1 | 1.9 | 39.2 | 8.9 |
| −1 2 3 | 2.1031 | 42.97 | 2 | 68.1 | 0.7 | 40.7 | 9.6 |
| 3 −2 2 | 2.0684 | 43.73 | 2 | 62.8 | 0.5 | 47.9 | 12.9 |
| 3 0 4 | 2.0562 | 44.00 | 2 | 160.8 | 3.5 | 58.0 | 18.6 |
| 2 4 1 | 2.0508 | 44.12 | 2 | 94.3 | 1.2 | 37.8 | 7.9 |
| 1 2 −3 | 2.0507 | 44.13 | 2 | 237.4 | 7.5 | 61.0 | 20.5 |
| 2 −3 2 | 2.0454 | 44.25 | 2 | 164.8 | 3.6 | 66.0 | 23.9 |
| 0 4 −1 | 2.0423 | 44.32 | 2 | 175.3 | 4.1 | 64.4 | 22.7 |
| 3 3 3 | 2.0308 | 44.58 | 2 | 190.5 | 4.7 | 42.8 | 9.9 |
| 2 4 2 | 2.0203 | 44.83 | 2 | 129.5 | 2.2 | 39.8 | 8.5 |
| 3 2 4 | 2.0081 | 45.11 | 2 | 105.9 | 1.4 | 36.6 | 7.1 |
| 3 2 −1 | 2.0012 | 45.28 | 2 | 182.8 | 4.2 | 57.0 | 17.1 |
| 4 0 2 | 2.0008 | 45.29 | 2 | 260.3 | 8.5 | 107.4 | 60.8 |
| −2 3 1 | 1.9980 | 45.35 | 2 | 269.4 | 9.1 | 36.6 | 7.0 |
| 1 −4 0 | 1.9949 | 45.43 | 2 | 256.1 | 8.2 | 42.4 | 9.4 |
| 4 1 1 | 1.9888 | 45.58 | 2 | 185.4 | 4.3 | 73.4 | 28.1 |
| 0 4 2 | 1.9887 | 45.58 | 2 | 278.0 | 9.6 | 62.3 | 20.2 |
| 0 2 4 | 1.9844 | 45.68 | 2 | 147.0 | 2.7 | 61.4 | 19.6 |
| 4 0 1 | 1.9698 | 46.04 | 2 | 279.1 | 9.5 | 78.3 | 31.4 |
| 1 −3 3 | 1.9634 | 46.20 | 2 | 235.6 | 6.7 | 41.1 | 8.6 |
| 4 2 2 | 1.9518 | 46.49 | 2 | 259.8 | 8.0 | 78.1 | 30.7 |
| 2 3 4 | 1.9470 | 46.61 | 2 | 153.5 | 2.8 | 45.4 | 10.3 |
| −1 4 1 | 1.9322 | 46.99 | 2 | 59.2 | 0.4 | 38.1 | 7.2 |
| 1 −2 4 | 1.9296 | 47.06 | 2 | 96.8 | 1.1 | 41.3 | 8.4 |
| 3 −2 3 | 1.9247 | 47.18 | 2 | 114.5 | 1.5 | 34.0 | 5.7 |
| 4 2 3 | 1.8993 | 47.85 | 2 | 192.1 | 4.1 | 54.8 | 14.4 |
| 1 4 3 | 1.8988 | 47.87 | 2 | 225.9 | 5.7 | 34.1 | 5.6 |
| 2 1 −3 | 1.8840 | 48.27 | 2 | 116.6 | 1.5 | 37.2 | 6.5 |
| −2 1 3 | 1.8767 | 48.47 | 2 | 152.6 | 2.5 | 37.8 | 6.7 |
| 1 0 −4 | 1.8718 | 48.60 | 2 | 194.4 | 4.1 | 44.7 | 9.3 |
| 4 −1 1 | 1.8579 | 48.99 | 2 | 64.5 | 0.4 | 41.0 | 7.8 |
| 0 4 −2 | 1.8571 | 49.01 | 2 | 53.8 | 0.3 | 35.7 | 5.9 |
| 0 2 −4 | 1.8536 | 49.11 | 2 | 193.4 | 3.9 | 53.0 | 12.9 |
| 3 0 −2 | 1.8487 | 49.25 | 2 | 153.0 | 2.4 | 42.5 | 8.2 |
| 4 0 0 | 1.8477 | 49.28 | 2 | 107.1 | 1.2 | 35.1 | 5.6 |
| 4 1 4 | 1.8138 | 50.26 | 2 | 278.1 | 7.7 | 78.0 | 26.8 |
| 2 4 −1 | 1.8102 | 50.37 | 2 | 148.9 | 2.2 | 41.5 | 7.6 |
| 4 −1 3 | 1.8084 | 50.42 | 2 | 227.0 | 5.1 | 36.0 | 5.7 |
| 3 3 −1 | 1.8028 | 50.59 | 2 | 177.0 | 3.1 | 39.2 | 6.7 |
| 1 3 −3 | 1.8005 | 50.66 | 2 | 92.7 | 0.8 | 51.2 | 11.4 |
| 0 3 4 | 1.7891 | 51.01 | 2 | 369.3 | 13.1 | 117.4 | 59.4 |
| 2 −4 1 | 1.7655 | 51.74 | 2 | 193.3 | 3.5 | 38.5 | 6.2 |
| 2 2 −3 | 1.7642 | 51.78 | 2 | 136.5 | 1.7 | 38.1 | 6.1 |
| 4 −1 0 | 1.7607 | 51.89 | 2 | 152.5 | 2.2 | 46.5 | 9.1 |
| 3 0 5 | 1.7604 | 51.90 | 2 | 183.1 | 3.1 | 41.0 | 7.1 |
| −2 2 3 | 1.7522 | 52.16 | 2 | 299.8 | 8.2 | 72.4 | 21.8 |
| 1 −1 5 | 1.7474 | 52.31 | 2 | 150.3 | 2.1 | 42.1 | 7.3 |
| 3 2 5 | 1.7421 | 52.49 | 2 | 157.2 | 2.2 | 42.6 | 7.5 |
| 3 −2 4 | 1.7317 | 52.82 | 2 | 210.9 | 4.0 | 38.9 | 6.1 |
| 1 5 0 | 1.7227 | 53.12 | 2 | 135.7 | 1.6 | 46.1 | 8.5 |
| 0 5 0 | 1.7180 | 53.28 | 2 | 172.7 | 2.6 | 60.5 | 14.7 |
| 0 0 5 | 1.7123 | 53.47 | 2 | 229.2 | 4.5 | 49.0 | 9.5 |
| 4 −2 1 | 1.6932 | 54.12 | 2 | 169.9 | 2.4 | 45.6 | 8.1 |
| 2 3 5 | 1.6779 | 54.66 | 2 | 56.1 | 0.3 | 38.3 | 5.6 |
| 4 0 −1 | 1.6774 | 54.67 | 2 | 101.8 | 0.9 | 41.8 | 6.7 |
| 0 5 −1 | 1.6574 | 55.39 | 2 | 218.7 | 3.8 | 84.1 | 26.6 |
| 1 −4 3 | 1.6546 | 55.49 | 2 | 62.8 | 0.3 | 46.0 | 8.0 |
| 4 3 0 | 1.6518 | 55.60 | 2 | 212.0 | 3.6 | 76.2 | 21.8 |
| 2 5 0 | 1.6401 | 56.02 | 2 | 106.7 | 0.9 | 45.2 | 7.6 |
| 4 −2 0 | 1.6236 | 56.65 | 2 | 230.9 | 4.0 | 56.1 | 11.4 |
| −4 1 1 | 1.6164 | 56.92 | 2 | 195.1 | 2.9 | 50.8 | 9.3 |
| 5 1 3 | 1.6143 | 57.00 | 2 | 46.3 | 0.2 | 51.4 | 9.5 |
| 2 3 −3 | 1.6055 | 57.34 | 2 | 176.3 | 2.3 | 51.8 | 9.6 |
| 3 4 −1 | 1.5956 | 57.73 | 2 | 109.4 | 0.9 | 67.5 | 16.1 |
| 4 4 1 | 1.5796 | 58.37 | 2 | 163.8 | 1.9 | 47.3 | 7.8 |
| 5 1 4 | 1.5507 | 59.57 | 2 | 93.4 | 0.6 | 58.2 | 11.4 |
| 4 3 5 | 1.5275 | 60.57 | 2 | 229.2 | 3.4 | 63.9 | 13.4 |
| 2 4 5 | 1.5243 | 60.71 | 2 | 274.4 | 4.9 | 77.9 | 19.9 |
| 4 −3 2 | 1.5179 | 60.99 | 2 | 207.8 | 2.8 | 60.4 | 11.8 |
| −4 1 2 | 1.4583 | 63.77 | 2 | 201.2 | 2.4 | 65.2 | 12.9 |
| 0 4 −4 | 1.4552 | 63.92 | 2 | 182.9 | 1.9 | 54.6 | 9.0 |
| 3 3 6 | 1.4433 | 64.51 | 2 | 68.1 | 0.3 | 49.5 | 7.3 |
| 1 3 6 | 1.4081 | 66.33 | 2 | 58.6 | 0.2 | 44.1 | 5.6 |
| 4 5 1 | 1.4081 | 66.33 | 2 | 182.7 | 1.8 | 53.7 | 8.3 |
| 4 −3 4 | 1.3948 | 67.04 | 2 | 78.7 | 0.3 | 52.0 | 7.6 |
| 0 6 2 | 1.3940 | 67.09 | 2 | 150.9 | 1.2 | 52.1 | 7.7 |
| 4 4 −1 | 1.3907 | 67.27 | 2 | 77.5 | 0.3 | 48.3 | 6.6 |
| 0 2 6 | 1.3901 | 67.30 | 2 | 236.9 | 2.9 | 49.7 | 7.0 |
| 0 1 −6 | 1.3886 | 67.38 | 2 | 76.5 | 0.3 | 44.6 | 5.6 |
| 2 6 3 | 1.3860 | 67.53 | 2 | 96.3 | 0.5 | 50.0 | 7.0 |
| 4 3 6 | 1.3830 | 67.70 | 2 | 154.4 | 1.2 | 62.5 | 10.9 |
| 1 −2 6 | 1.3785 | 67.95 | 2 | 139.6 | 1.0 | 55.5 | 8.6 |
| 1 −6 0 | 1.3731 | 68.25 | 2 | 43.2 | 0.1 | 46.0 | 5.8 |
| 6 1 3 | 1.3552 | 69.28 | 2 | 204.4 | 2.0 | 56.5 | 8.6 |
| −2 1 5 | 1.3528 | 69.42 | 2 | 197.4 | 1.9 | 56.5 | 8.6 |
| 4 5 0 | 1.3470 | 69.76 | 2 | 138.0 | 0.9 | 78.8 | 16.7 |
| 5 −2 0 | 1.3457 | 69.84 | 2 | 60.3 | 0.2 | 56.0 | 8.4 |
| 2 1 −5 | 1.3441 | 69.93 | 2 | 112.2 | 0.6 | 63.1 | 10.7 |

### Limits

As a test, six supercells were drawn from the harmonic phonons' own distribution of displacements, with zero-point motion. This is the rms force that the harmonic constants miss in them, as a share of the whole, at the first of 100, 300 and 600 K where it passes 40%. The test's supercell is smaller than the phonons', and has harmonic constants of its own. A large share need not shift an element's mean frequency much.

| T (K) | All atoms of S4 | F | Ge | Sb | Bi |
| --- | --- | --- | --- | --- | --- |
| 300 | 38% | 42% | 31% | 33% | 39% |
| 600 | 54% | 59% | 40% | 46% | 47% |

Texture, absorption, anomalous scattering and diffuse scattering are left out. The peaks' angles have no error bar, since the learned potential's relaxed structure is too far from DFT's for their lines to be compared. For these phonons DFT's structure of S4 was relaxed afresh in the learned potential, which changed it by 2.4% in volume and up to 0.35 Å in an atom's place. Only the thermal motion and expansion come from the result, which can differ from the search's structure too. With the force constants interpolated between the supercell's own wave vectors, S4 has imaginary modes down to 0.07i THz, which are left out of any sum that meets them. At q = (0, 1/8, 0) in the conventional cell's reciprocal axes, interpolation gives 0.07i THz, and a supercell that holds that wave vector gives 0.12 THz. So that mode is an artefact of the interpolation. In S4 54% of the rms force at 600 K isn't harmonic, so its values at that temperature and above are rough. For F in S4 42% of the rms force isn't harmonic at 300 K, so that element's motion is rough from there. No separate long-range electric term is added to the phonons, so the splitting of longitudinal from transverse optical modes is missing at Γ and rough near it.

## Local structure and the atoms' vibrations of polymorph S4

The phonons here are calculated in the learned interatomic potential that was used for the structure search.

Total scattering and X-ray absorption fine structure see distances between atoms, blurred by vibration. Neighbours tend to move together, so the blur is less than their separate motions would give. For two atoms joined by the unit vector d, the mean square relative displacement is σ² = d·U₁·d + d·U₂·d − 2⟨(d·u₁)(d·u₂)⟩, where U is an atom's own mean square displacement and the last term is summed over all the phonons with their phases.

### Polymorph S4

The phonons are the learned potential's, from a supercell of 2920 atoms and a mesh of 8×8×8 wave vectors. Distances are those of its static structure, with no thermal expansion.

#### Near contacts

Each row is a set of contacts that symmetry makes equal, in the first shell of its two elements. Two elements are listed if their shortest distance is within 1.25 times the larger of their nearest-neighbour distances. A shell ends at the widest gap in their distances that begins within 1.35 times the shortest. σ² is in Å². The last column is the share of the two atoms' separate motion at 300 K that their moving together removes.

| Pair | Length (Å) | In the primitive cell | σ² at 20 K | σ² at 100 K | σ² at 200 K | σ² at 300 K | σ² at 450 K | σ² at 600 K | Correlation |
| --- | --- | --- | --- | --- | --- | --- | --- | --- | --- |
| Ge–F | 1.692 | 1 | 0.0015 | 0.0015 | 0.0015 | 0.0016 | 0.0018 | 0.0021 | 95% |
| Ge–F | 1.753 | 1 | 0.0018 | 0.0019 | 0.0020 | 0.0022 | 0.0027 | 0.0033 | 93% |
| Ge–F | 1.773 | 1 | 0.0020 | 0.0020 | 0.0021 | 0.0024 | 0.0030 | 0.0036 | 87% |
| Ge–F | 1.780 | 1 | 0.0020 | 0.0021 | 0.0022 | 0.0025 | 0.0032 | 0.0039 | 90% |
| Ge–F | 1.783 | 1 | 0.0021 | 0.0021 | 0.0023 | 0.0026 | 0.0032 | 0.0040 | 88% |
| Ge–F | 1.790 | 1 | 0.0021 | 0.0021 | 0.0023 | 0.0027 | 0.0034 | 0.0042 | 90% |
| Ge–F | 1.798 | 1 | 0.0021 | 0.0022 | 0.0024 | 0.0028 | 0.0035 | 0.0043 | 91% |
| Ge–F | 1.822 | 1 | 0.0023 | 0.0024 | 0.0026 | 0.0031 | 0.0040 | 0.0051 | 87% |
| Ge–F | 1.822 | 1 | 0.0023 | 0.0023 | 0.0026 | 0.0031 | 0.0040 | 0.0050 | 89% |
| Ge–F | 1.832 | 1 | 0.0024 | 0.0025 | 0.0028 | 0.0034 | 0.0044 | 0.0056 | 83% |
| Ge–F | 1.849 | 1 | 0.0025 | 0.0026 | 0.0030 | 0.0036 | 0.0047 | 0.0060 | 88% |
| Ge–F | 1.886 | 1 | 0.0027 | 0.0028 | 0.0033 | 0.0041 | 0.0055 | 0.0070 | 77% |
| Sb–F | 1.834 | 1 | 0.0014 | 0.0014 | 0.0014 | 0.0015 | 0.0018 | 0.0021 | 95% |
| Sb–F | 1.837 | 1 | 0.0014 | 0.0014 | 0.0015 | 0.0015 | 0.0018 | 0.0021 | 97% |
| Sb–F | 1.838 | 1 | 0.0014 | 0.0014 | 0.0015 | 0.0015 | 0.0018 | 0.0021 | 96% |
| Sb–F | 1.840 | 1 | 0.0014 | 0.0014 | 0.0015 | 0.0016 | 0.0018 | 0.0021 | 97% |
| Sb–F | 1.840 | 1 | 0.0014 | 0.0014 | 0.0015 | 0.0016 | 0.0018 | 0.0021 | 97% |
| Sb–F | 1.843 | 1 | 0.0015 | 0.0015 | 0.0015 | 0.0016 | 0.0018 | 0.0021 | 95% |
| Sb–F | 1.843 | 1 | 0.0015 | 0.0015 | 0.0015 | 0.0016 | 0.0018 | 0.0021 | 96% |
| Sb–F | 1.894 | 1 | 0.0017 | 0.0017 | 0.0018 | 0.0020 | 0.0024 | 0.0029 | 91% |
| Sb–F | 1.894 | 1 | 0.0017 | 0.0018 | 0.0019 | 0.0021 | 0.0026 | 0.0032 | 94% |
| Sb–F | 1.895 | 1 | 0.0017 | 0.0018 | 0.0019 | 0.0021 | 0.0026 | 0.0032 | 95% |
| Sb–F | 1.898 | 1 | 0.0018 | 0.0018 | 0.0020 | 0.0022 | 0.0028 | 0.0034 | 94% |
| Sb–F | 1.899 | 1 | 0.0017 | 0.0018 | 0.0018 | 0.0020 | 0.0025 | 0.0030 | 93% |
| Sb–F | 1.909 | 1 | 0.0018 | 0.0019 | 0.0020 | 0.0023 | 0.0029 | 0.0036 | 89% |
| Sb–F | 1.918 | 1 | 0.0019 | 0.0019 | 0.0020 | 0.0023 | 0.0029 | 0.0035 | 92% |
| Sb–F | 1.925 | 1 | 0.0019 | 0.0020 | 0.0021 | 0.0024 | 0.0030 | 0.0037 | 92% |
| Sb–F | 1.926 | 1 | 0.0019 | 0.0020 | 0.0021 | 0.0024 | 0.0030 | 0.0037 | 90% |
| Sb–F | 1.938 | 1 | 0.0020 | 0.0020 | 0.0021 | 0.0025 | 0.0031 | 0.0038 | 92% |
| Sb–F | 1.948 | 1 | 0.0020 | 0.0021 | 0.0023 | 0.0026 | 0.0033 | 0.0042 | 89% |
| Bi–F | 2.134 | 1 | 0.0025 | 0.0027 | 0.0033 | 0.0042 | 0.0057 | 0.0073 | 83% |
| Bi–F | 2.156 | 1 | 0.0028 | 0.0030 | 0.0038 | 0.0049 | 0.0067 | 0.0086 | 81% |
| Bi–F | 2.189 | 1 | 0.0027 | 0.0031 | 0.0041 | 0.0054 | 0.0075 | 0.0097 | 71% |
| Bi–F | 2.222 | 1 | 0.0029 | 0.0033 | 0.0045 | 0.0060 | 0.0084 | 0.0109 | 76% |
| Bi–F | 2.225 | 1 | 0.0029 | 0.0033 | 0.0044 | 0.0058 | 0.0081 | 0.0105 | 79% |
| Bi–F | 2.268 | 1 | 0.0031 | 0.0036 | 0.0048 | 0.0064 | 0.0090 | 0.0118 | 74% |
| Bi–F | 2.297 | 1 | 0.0036 | 0.0043 | 0.0061 | 0.0083 | 0.0119 | 0.0155 | 72% |
| Bi–F | 2.312 | 1 | 0.0034 | 0.0046 | 0.0070 | 0.0097 | 0.0139 | 0.0182 | 61% |
| Bi–F | 2.343 | 1 | 0.0031 | 0.0041 | 0.0061 | 0.0083 | 0.0119 | 0.0155 | 66% |
| Bi–F | 2.345 | 1 | 0.0038 | 0.0046 | 0.0065 | 0.0090 | 0.0128 | 0.0168 | 64% |
| Bi–F | 2.347 | 1 | 0.0038 | 0.0047 | 0.0069 | 0.0094 | 0.0136 | 0.0178 | 73% |
| Bi–F | 2.377 | 1 | 0.0031 | 0.0043 | 0.0065 | 0.0089 | 0.0129 | 0.0169 | 64% |
| Bi–F | 2.431 | 1 | 0.0031 | 0.0045 | 0.0070 | 0.0097 | 0.0140 | 0.0183 | 49% |
| Bi–F | 2.434 | 1 | 0.0046 | 0.0062 | 0.0097 | 0.0137 | 0.0200 | 0.0264 | 54% |
| Bi–F | 2.438 | 1 | 0.0032 | 0.0044 | 0.0069 | 0.0096 | 0.0138 | 0.0182 | 63% |
| Bi–F | 2.460 | 1 | 0.0041 | 0.0061 | 0.0099 | 0.0141 | 0.0205 | 0.0271 | 51% |
| Bi–F | 2.466 | 1 | 0.0039 | 0.0061 | 0.0100 | 0.0142 | 0.0207 | 0.0273 | 55% |
| Bi–F | 2.472 | 1 | 0.0042 | 0.0074 | 0.0125 | 0.0180 | 0.0264 | 0.0349 | 32% |
| Bi–F | 2.486 | 1 | 0.0040 | 0.0062 | 0.0102 | 0.0146 | 0.0213 | 0.0281 | 47% |
| Bi–F | 2.487 | 1 | 0.0037 | 0.0059 | 0.0097 | 0.0137 | 0.0200 | 0.0264 | 51% |
| Bi–F | 2.504 | 1 | 0.0037 | 0.0056 | 0.0090 | 0.0128 | 0.0186 | 0.0245 | 56% |
| Bi–F | 2.535 | 1 | 0.0034 | 0.0050 | 0.0080 | 0.0113 | 0.0164 | 0.0215 | 56% |
| Bi–F | 2.560 | 1 | 0.0058 | 0.0097 | 0.0167 | 0.0242 | 0.0357 | 0.0473 | 33% |
| Bi–F | 2.629 | 1 | 0.0054 | 0.0120 | 0.0218 | 0.0319 | 0.0473 | 0.0628 | 15% |
| Bi–F | 2.631 | 1 | 0.0060 | 0.0097 | 0.0165 | 0.0239 | 0.0352 | 0.0467 | 28% |
| Bi–F | 2.684 | 1 | 0.0064 | 0.0109 | 0.0190 | 0.0276 | 0.0408 | 0.0541 | 37% |

Where a shell is narrow, a measurement sees its thermal σ² and the static variance of its lengths added together. By kind, and split at any gap of over 0.2 Å, these are:

| Pair | Contacts in the primitive cell | Mean length (Å) | Static variance (Å²) | Thermal σ² at 20 K (Å²) | At 300 K | Range of lengths (Å) | Range of σ² at 300 K |
| --- | --- | --- | --- | --- | --- | --- | --- |
| Ge–F | 12 | 1.798 | 0.0023 | 0.0021 | 0.0028 | 1.692 to 1.886 | 0.0016 to 0.0041 |
| Sb–F | 18 | 1.884 | 0.0015 | 0.0017 | 0.0020 | 1.834 to 1.948 | 0.0015 to 0.0026 |
| Bi–F | 26 | 2.401 | 0.0214 | 0.0038 | 0.0125 | 2.134 to 2.684 | 0.0042 to 0.0319 |

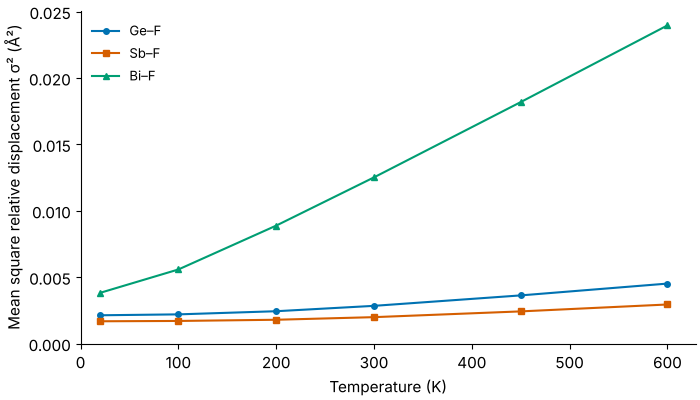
The mean σ² of each kind of near contact in S4. A stiff bond has a small value that rises slowly.

#### Pair distribution

Every pair within 13.5 Å adds a Gaussian of variance σ² at its distance. With ρᵢⱼ(r) the pairs of two elements per Å and per atom, each counted from both of its atoms, ρ the atoms per Å³ and w an element's weight, G(r) = Σ wᵢ·wⱼ·ρᵢⱼ(r)/(⟨w⟩²·r) − 4πr·ρ. Here ρ = 1/14.895. For X-rays w is taken as the atomic number, and for neutrons it is the natural element's scattering length in pymatgen's table. At 300 K, in 1/Å²:

| r (Å) | X-rays | neutrons |
| --- | --- | --- |
| 1.20 | −1.01 | −1.01 |
| 1.30 | −1.10 | −1.10 |
| 1.40 | −1.18 | −1.18 |
| 1.50 | −1.27 | −1.27 |
| 1.60 | −1.33 | −1.32 |
| 1.70 | −0.79 | −0.42 |
| 1.80 | 1.83 | 2.17 |
| 1.90 | 2.49 | 1.62 |
| 2.00 | −0.92 | −1.13 |
| 2.10 | −0.91 | −1.22 |
| 2.20 | 0.02 | −0.63 |
| 2.30 | 0.41 | −0.16 |
| 2.40 | 0.71 | 0.89 |
| 2.50 | 0.58 | 2.11 |
| 2.60 | 0.08 | 2.94 |
| 2.70 | −0.67 | 2.23 |
| 2.80 | −1.41 | 0.57 |
| 2.90 | −1.88 | −0.54 |
| 3.00 | −2.11 | −1.01 |
| 3.10 | −2.24 | −1.25 |
| 3.20 | −2.23 | −1.37 |
| 3.30 | −1.26 | −1.21 |
| 3.40 | −0.84 | −1.10 |
| 3.50 | −1.31 | −1.02 |
| 3.60 | −1.26 | −0.86 |
| 3.70 | −0.88 | −0.64 |
| 3.80 | −0.67 | −0.54 |
| 3.90 | −0.15 | −0.44 |
| 4.00 | 0.43 | −0.29 |
| 4.10 | 1.94 | 0.08 |
| 4.20 | 5.26 | 0.78 |
| 4.30 | 5.69 | 1.01 |
| 4.40 | 2.10 | 0.65 |
| 4.50 | 0.01 | 0.42 |
| 4.60 | −0.53 | 0.38 |
| 4.70 | −0.53 | 0.44 |
| 4.80 | −0.35 | 0.53 |
| 4.90 | −0.14 | 0.62 |
| 5.00 | 0.10 | 0.69 |
| 5.10 | 0.19 | 0.61 |
| 5.20 | 0.11 | 0.36 |
| 5.30 | −0.02 | 0.06 |
| 5.40 | −0.08 | −0.18 |
| 5.50 | −0.03 | −0.27 |
| 5.60 | −0.15 | −0.25 |
| 5.70 | −0.35 | −0.24 |
| 5.80 | −0.28 | −0.27 |
| 5.90 | 0.04 | −0.27 |
| 6.00 | 0.26 | −0.23 |
| 6.10 | 0.20 | −0.20 |
| 6.20 | −0.11 | −0.20 |
| 6.30 | −0.60 | −0.19 |
| 6.40 | −0.96 | −0.12 |
| 6.50 | −0.95 | −0.03 |
| 6.60 | −0.70 | 0.02 |
| 6.70 | −0.48 | 0.01 |
| 6.80 | −0.61 | −0.09 |
| 6.90 | −1.01 | −0.24 |
| 7.00 | −1.23 | −0.31 |
| 7.10 | −1.33 | −0.27 |
| 7.20 | −1.37 | −0.16 |
| 7.30 | −1.30 | −0.03 |
| 7.40 | −1.22 | 0.00 |
| 7.50 | −0.99 | −0.06 |
| 7.60 | −0.49 | −0.17 |
| 7.70 | 0.03 | −0.32 |
| 7.80 | 0.14 | −0.49 |
| 7.90 | −0.04 | −0.55 |
| 8.00 | 0.29 | −0.37 |

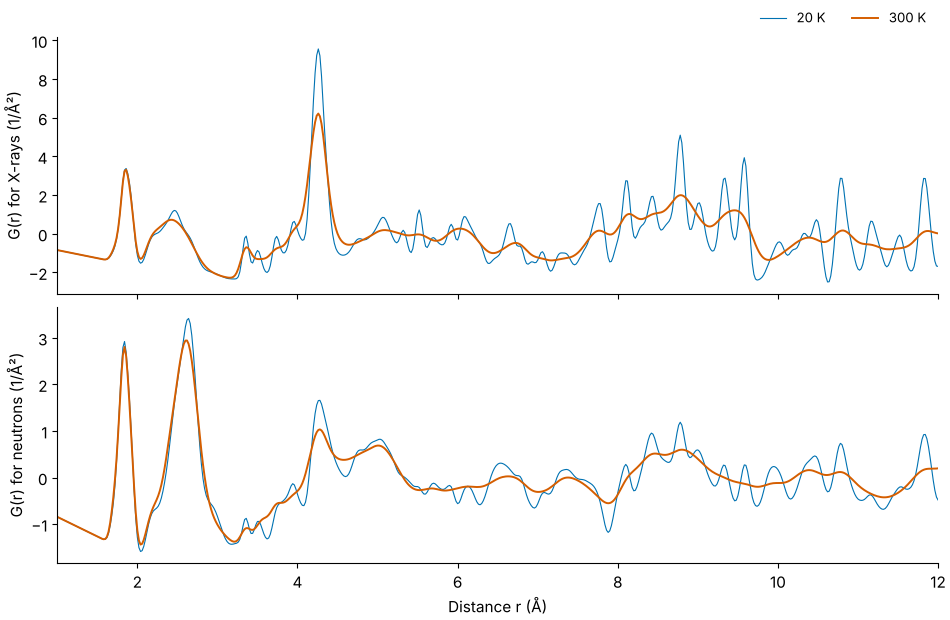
The reduced pair distribution function of S4 at 20 and 300 K, weighted for X-rays and for neutrons. The peaks' widths come from harmonic vibration alone, with no instrument's blur.

#### Kinetic energies and isotopes

An atom's kinetic energy K is half of its share of every mode's energy, and its mean force constant is its mass times its mean square angular frequency. K exceeds the classical 3kT/2 by an amount that, when hot, goes as the force constant over the mass, so among one element's sites the stiffest draws the heavy isotopes most. Modes too soft to count elsewhere are given their classical energy here. For a nominal isotope one unit heavier than the element's mean mass m, whether or not it has one, ln β = (K/kT − 3/2)/(m + 1), to first order in the mass. For the first site below at 300 K that is (50.101/25.852 − 1.5)/(19.00 + 1) = 21.90×10⁻³. Between two phases at equilibrium the difference of their 1000 ln β is the vibrational part of the fractionation, per thousand. In the heaviest elements the nucleus's size matters more.

| Element | Atoms | Nearest neighbour (Å) | K at 20 K (meV) | K at 300 K | K at 600 K | Force constant (N/m) | 1000 ln β at 300 K | At 600 K |
| --- | --- | --- | --- | --- | --- | --- | --- | --- |
| F | 1 | 1.840 | 30.917 | 50.101 | 83.819 | 196 | 21.90 | 6.06 |
| F | 1 | 1.798 | 32.648 | 49.218 | 83.133 | 172 | 20.19 | 5.39 |
| F | 1 | 1.837 | 30.278 | 50.021 | 83.795 | 196 | 21.75 | 6.03 |
| F | 1 | 1.832 | 30.019 | 47.766 | 82.313 | 146 | 17.38 | 4.60 |
| F | 1 | 1.898 | 30.279 | 48.531 | 82.799 | 162 | 18.87 | 5.07 |
| F | 1 | 1.773 | 29.144 | 47.974 | 82.501 | 153 | 17.79 | 4.78 |
| F | 1 | 1.894 | 29.090 | 48.235 | 82.667 | 159 | 18.29 | 4.94 |
| F | 1 | 1.849 | 32.310 | 48.655 | 82.778 | 161 | 19.10 | 5.05 |
| F | 1 | 2.156 | 26.376 | 45.621 | 81.131 | 109 | 13.24 | 3.46 |
| F | 1 | 1.886 | 29.204 | 47.215 | 82.007 | 137 | 16.32 | 4.30 |
| F | 1 | 1.918 | 29.496 | 47.941 | 82.449 | 151 | 17.72 | 4.73 |
| F | 1 | 1.899 | 29.246 | 48.160 | 82.611 | 157 | 18.15 | 4.89 |
| F | 1 | 1.843 | 30.958 | 49.953 | 83.725 | 193 | 21.62 | 5.97 |
| F | 1 | 1.948 | 27.684 | 46.914 | 81.873 | 133 | 15.74 | 4.17 |
| F | 1 | 1.822 | 31.365 | 48.333 | 82.623 | 156 | 18.48 | 4.90 |
| F | 1 | 1.783 | 28.947 | 47.652 | 82.298 | 146 | 17.16 | 4.59 |
| F | 1 | 1.753 | 31.340 | 49.215 | 83.208 | 176 | 20.19 | 5.47 |
| F | 1 | 1.840 | 30.943 | 50.251 | 83.913 | 199 | 22.19 | 6.15 |
| F | 1 | 1.895 | 30.321 | 48.774 | 82.949 | 167 | 19.34 | 5.22 |
| F | 1 | 1.926 | 28.332 | 47.266 | 82.074 | 139 | 16.42 | 4.37 |
| F | 1 | 1.938 | 27.726 | 47.097 | 81.984 | 137 | 16.09 | 4.28 |
| F | 1 | 1.838 | 30.056 | 49.922 | 83.740 | 194 | 21.56 | 5.98 |
| F | 1 | 1.692 | 32.317 | 50.874 | 84.307 | 213 | 23.40 | 6.53 |
| F | 1 | 1.909 | 31.294 | 48.641 | 82.831 | 163 | 19.08 | 5.10 |
| F | 1 | 1.822 | 32.338 | 48.763 | 82.850 | 163 | 19.31 | 5.12 |
| F | 1 | 1.894 | 31.939 | 49.405 | 83.290 | 178 | 20.55 | 5.55 |
| F | 1 | 1.834 | 31.519 | 50.409 | 84.009 | 203 | 22.50 | 6.24 |
| F | 1 | 2.134 | 25.860 | 45.592 | 81.130 | 110 | 13.18 | 3.46 |
| F | 1 | 1.780 | 29.980 | 48.087 | 82.539 | 154 | 18.01 | 4.82 |
| F | 1 | 1.843 | 30.353 | 49.848 | 83.675 | 192 | 21.41 | 5.92 |
| F | 1 | 1.790 | 31.053 | 48.521 | 82.761 | 161 | 18.85 | 5.03 |
| F | 1 | 1.925 | 28.665 | 47.409 | 82.150 | 142 | 16.69 | 4.44 |
| Ge | 1 | 1.692 | 29.207 | 48.347 | 82.743 | 616 | 5.03 | 1.36 |
| Ge | 1 | 1.753 | 29.138 | 48.328 | 82.696 | 609 | 5.02 | 1.35 |
| Sb | 1 | 1.834 | 23.826 | 46.636 | 81.856 | 860 | 2.48 | 0.68 |
| Sb | 1 | 1.840 | 23.486 | 46.526 | 81.803 | 850 | 2.44 | 0.67 |
| Sb | 1 | 1.837 | 23.565 | 46.637 | 81.862 | 861 | 2.48 | 0.68 |
| Bi | 1 | 2.134 | 9.882 | 39.999 | 78.181 | 209 | 0.22 | 0.06 |
| Bi | 1 | 2.189 | 9.775 | 39.942 | 78.151 | 199 | 0.21 | 0.05 |
| Bi | 1 | 2.225 | 9.930 | 39.983 | 78.171 | 205 | 0.22 | 0.06 |

### Limits

As a test, six supercells were drawn from the harmonic phonons' own distribution of displacements, with zero-point motion. This is the rms force that the harmonic constants miss in them, as a share of the whole, at the first of 100, 300 and 600 K where it passes 40%. The test's supercell is smaller than the phonons', and has harmonic constants of its own. A large share need not shift an element's mean frequency much.

| T (K) | All atoms of S4 | F | Ge | Sb | Bi |
| --- | --- | --- | --- | --- | --- |
| 300 | 38% | 42% | 31% | 33% | 39% |
| 600 | 54% | 59% | 40% | 46% | 47% |

The motion is harmonic, so the peaks are symmetric. These values have no error bar of their own. For these phonons DFT's structure of S4 was relaxed afresh in the learned potential, which changed it by 2.4% in volume and up to 0.35 Å in an atom's place. The phonons are those of the result, which can differ from the search's structure too. With the force constants interpolated between the supercell's own wave vectors, S4 has imaginary modes down to 0.07i THz, which are left out of any sum that meets them. At q = (0, 1/8, 0) in the conventional cell's reciprocal axes, interpolation gives 0.07i THz, and a supercell that holds that wave vector gives 0.12 THz. So that mode is an artefact of the interpolation. In S4 54% of the rms force at 600 K isn't harmonic, so its values at that temperature and above are rough. For F in S4 42% of the rms force isn't harmonic at 300 K, so that element's motion is rough from there. No separate long-range electric term is added to the phonons, so the splitting of longitudinal from transverse optical modes is missing at Γ and rough near it.

## Optical properties of Ge2Bi3Sb3F32 in polymorph S4

It is one ordered structure, in space group P1.

#### Set-up

The cell has 40 atoms, and these vectors in Å, which fix the axes x, y and z and all fractional coordinates: a₁ = (8.0932, -0.2036, -0.0217); a₂ = (1.4299, 8.4458, 0.0836); a₃ = (3.7043, 0.6819, 8.4722). The ground state is that of r²SCAN+rVV10 in VASP, at 600 eV on a 3×3×3 mesh, with 348 valence electrons.

```
       N       E                     dE             d eps       ncg     rms          rms(c)
DAV:   1    -0.468614023126E+03   -0.46861E+03   -0.13741E+01  9150   0.115E+02    0.442E+00
DAV:   2    -0.468462481459E+03    0.15154E+00   -0.40908E+00 10563   0.330E+01    0.413E+00
DAV:   3    -0.468533148211E+03   -0.70667E-01   -0.96886E-01 11193   0.830E+00    0.324E+00
DAV:   4    -0.468533247599E+03   -0.99389E-04   -0.13333E-01 11697   0.422E+00    0.247E+00
DAV:   5    -0.468530089152E+03    0.31584E-02   -0.53129E-02 11571   0.525E+00    0.395E-01
DAV:   6    -0.468534253338E+03   -0.41642E-02   -0.42590E-02 11328   0.147E+00    0.439E-01
DAV:   7    -0.468534974986E+03   -0.72165E-03   -0.79847E-03 11625   0.755E-01    0.684E-01
DAV:   8    -0.468535101442E+03   -0.12646E-03   -0.97173E-04 10779   0.395E-01    0.631E-01
DAV:   9    -0.468535217005E+03   -0.11556E-03   -0.78455E-04 11229   0.368E-01    0.123E+00
DAV:  10    -0.468535403687E+03   -0.18668E-03   -0.17836E-03  9789   0.111E+00    0.285E-01
DAV:  11    -0.468535445850E+03   -0.42163E-04   -0.10267E-03 11607   0.481E-01    0.910E-01
DAV:  12    -0.468535189225E+03    0.25662E-03   -0.39456E-04  9645   0.480E-01    0.377E-01
DAV:  13    -0.468535113983E+03    0.75242E-04   -0.11969E-04  6657   0.233E-01    0.359E-01
DAV:  14    -0.468535101236E+03    0.12746E-04   -0.66782E-05  6009   0.108E-01    0.360E-01
DAV:  15    -0.468535077241E+03    0.23995E-04   -0.34906E-05  4470   0.149E-01    0.203E-01
DAV:  16    -0.468535067469E+03    0.97724E-05   -0.12301E-04  6639   0.212E-01    0.737E-03
DAV:  17    -0.468535073652E+03   -0.61834E-05   -0.82555E-05  6747   0.722E-02
   1 F= -.46853507E+03 E0= -.46853507E+03  d E =-.477330E-35
```

Its density was then held while many empty bands were found on other meshes. ε₂ is the sum of the squared dipoles of all the vertical transitions at each energy, integrated by tetrahedra, and ε₁ follows from it by the Kramers–Kronig relation. This treats electrons and holes as independent, so it has no excitons, no local fields and no transitions that need a phonon. These are the optical run's main settings.

```
ENCUT = 600
NBANDS = 345
ISMEAR = -5
SIGMA = 0.03
METAGGA = R2SCAN
LUSE_VDW = True
BPARAM = 11.95
CPARAM = 0.0093
ICHARG = 11
LOPTICS = True
OMEGAMAX = 120
NEDOS = 12001
CSHIFT = 1e-06
```

#### Convergence

On the 2×2×2 mesh VASP's real part begins with the static tensor:

```
  frequency dependent      REAL DIELECTRIC FUNCTION (independent particle, no local field effects) density-density
     E(ev)        X           Y           Z          XY          YZ          ZX
    0.000000    2.352642    2.332012    2.384082    0.008456   -0.016182   -0.004452
```

On the 3×3×3 mesh VASP's real part begins with the static tensor:

```
  frequency dependent      REAL DIELECTRIC FUNCTION (independent particle, no local field effects) density-density
     E(ev)        X           Y           Z          XY          YZ          ZX
    0.000000    2.367073    2.344280    2.396075    0.008975   -0.016492   -0.004287
```

| Mesh | Distinct points | Bands | Complete to (eV) | Least direct gap (eV) | ε₁(0) along x | Along y | Along z | Mean |
| --- | --- | --- | --- | --- | --- | --- | --- | --- |
| 2×2×2 | 8 | 348 | 29.32 | 5.229 | 2.353 | 2.332 | 2.384 | 2.356 |
| 3×3×3 | 14 | 360 | 30.25 | 5.262 | 2.367 | 2.344 | 2.396 | 2.369 |

A run is complete up to its top band's lowest level, measured from the valence top. VASP rounds the number of bands up to suit its processors, so two meshes can have unlike numbers. The finer mesh is the one used from here on. As a check, the static limit was also summed directly from the dipoles at the mesh's points, as ε = 1 + (8π e²/V) Σ w r²/ΔE, where r² is the squared dipole as a mean over x, y and z, with e² = 14.400 eV Å, V = 581.71 Å³ and w each point's weight with its spins. That gives 2.368, against 2.369 from VASP. Up to 27 eV, where both runs are complete, this sum is 2.278 on the coarser mesh and 2.278 on the finer. The table shows how this sum and the oscillator strengths build up with the transitions' energy.

| Up to (eV) | ε₁(0) so far | Electrons' worth of strength |
| --- | --- | --- |
| 6 | 1.042 | 0.58 |
| 7 | 1.192 | 3.31 |
| 8 | 1.383 | 7.82 |
| 9 | 1.500 | 11.39 |
| 10 | 1.618 | 15.87 |
| 11 | 1.693 | 19.33 |
| 12 | 1.743 | 22.12 |
| 13 | 1.806 | 26.28 |
| 14 | 1.863 | 30.67 |
| 16 | 1.957 | 39.61 |
| 18 | 2.038 | 49.46 |
| 20 | 2.116 | 61.35 |
| 22 | 2.183 | 73.79 |
| 24 | 2.231 | 84.45 |
| 26 | 2.265 | 93.26 |
| 28 | 2.291 | 101.50 |
| 30 | 2.317 | 110.39 |
| all | 2.368 | 148.70 |

A complete set of bands would give about the cell's 348 electrons, so 199 are missing, all in transitions above 30.25 eV. One electron's strength at the energy ΔE adds (4π e² ħ²/mV)/ΔE² = 2.37 eV²/ΔE² to the static permittivity. So the permittivity here is too low, by at most 199 × 2.37/30.25² = 0.52, and by less as far as those transitions lie higher.

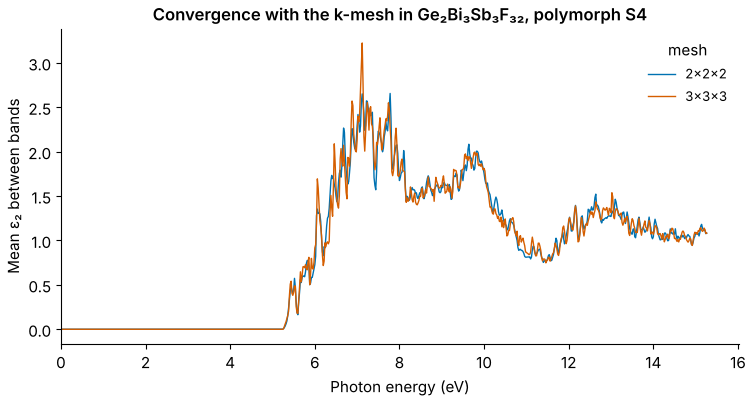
The mean ε₂ of transitions between bands on each k-mesh, as calculated, with no shift and no further smoothing.

#### The gap

The band edges were sought on the finer mesh and in a further run at the held density, at Γ and at the band edges' own points. These are VASP's levels in eV round the gap, where the edges and the least direct gap lie.

```
 k-point     2 :       0.0000    0.0000    0.0000
  band No.  band energies     occupation
    173      -2.2158      2.00000
    174      -2.0298      2.00000
    175       3.3717      0.00000
    176       3.6678      0.00000
 k-point     3 :       0.3333   -0.3333    0.3333
  band No.  band energies     occupation
    173      -2.1779      2.00000
    174      -2.0828      2.00000
    175       3.2076      0.00000
    176       3.5475      0.00000
 k-point     1 :       0.0000    0.3333    0.0000
  band No.  band energies     occupation
    173      -2.1807      2.00000
    174      -2.0484      2.00000
    175       3.2136      0.00000
    176       3.6848      0.00000
```

So r²SCAN+rVV10 has the valence top at Γ and the conduction bottom at (0.333, -0.333, 0.333), and its gap is 3.2076 − (-2.0298) = 5.237 eV. The least direct gap is 5.262 eV, at (0, 0.333, 0).

A semilocal functional tends to make gaps too narrow, so the levels were calculated again in the hybrid HSE06. A gap needs fewer k-points than a spectrum does. It was run at 500 eV on a 2×2×2 mesh, with the band edges' own points added at no weight where the mesh lacks them. r²SCAN was run first with the same settings and no rVV10, to give the starting orbitals and a gap to compare with.

```
 k-point     1 :       0.0000    0.0000    0.0000
  band No.  band energies     occupation
    173      -2.2116      2.00000
    174      -2.0274      2.00000
    175       3.3895      0.00000
    176       3.6837      0.00000
 k-point     3 :       0.0000    0.5000    0.0000
  band No.  band energies     occupation
    173      -2.1661      2.00000
    174      -2.0514      2.00000
    175       3.1980      0.00000
    176       3.7193      0.00000
```

Its gap is 3.1980 − (-2.0274) = 5.225 eV, and its least direct gap among these few points 5.249 eV. The hybrid then took these settings and cycles.

```
ENCUT = 500
NBANDS = 200
GGA = PE
LHFCALC = True
HFSCREEN = 0.20787
PRECFOCK = Fast
```

```
       N       E                     dE             d eps       ncg     rms          rms(c)
DAV:   1    -0.240411587463E+03   -0.24041E+03   -0.31660E+00  5620   0.237E+01    0.268E+00
DAV:   2    -0.240508319260E+03   -0.96732E-01   -0.81989E-01  6640   0.557E+00    0.165E+00
DAV:   3    -0.240512042021E+03   -0.37228E-02   -0.40893E-02  7160   0.122E+00    0.123E+00
DAV:   4    -0.240510895275E+03    0.11467E-02   -0.15302E-03  3140   0.462E-01    0.909E-01
DAV:   5    -0.240510278773E+03    0.61650E-03   -0.88423E-04  2480   0.389E-01    0.672E-01
DAV:   6    -0.240509986848E+03    0.29193E-03   -0.61075E-04  2340   0.375E-01    0.505E-01
DAV:   7    -0.240509861550E+03    0.12530E-03   -0.58727E-04  2340   0.362E-01
   1 F= -.24050986E+03 E0= -.24050986E+03  d E =-.167530E-17
```

These are its levels at every point that was run.

```
 k-point     1 :       0.0000    0.0000    0.0000
  band No.  band energies     occupation
    173      -3.1649      2.00000
    174      -2.7660      2.00000
    175       3.7149      0.00000
    176       4.0036      0.00000
 k-point     2 :       0.5000    0.0000    0.0000
  band No.  band energies     occupation
    173      -3.2194      2.00000
    174      -2.9102      2.00000
    175       3.6696      0.00000
    176       3.9029      0.00000
 k-point     3 :       0.0000    0.5000    0.0000
  band No.  band energies     occupation
    173      -3.1582      2.00000
    174      -2.8084      2.00000
    175       3.4972      0.00000
    176       4.0422      0.00000
 k-point     4 :       0.5000    0.5000    0.0000
  band No.  band energies     occupation
    173      -3.2535      2.00000
    174      -2.8964      2.00000
    175       3.6547      0.00000
    176       3.8427      0.00000
 k-point     5 :       0.0000    0.0000    0.5000
  band No.  band energies     occupation
    173      -3.2230      2.00000
    174      -2.8360      2.00000
    175       3.6699      0.00000
    176       4.0731      0.00000
 k-point     6 :       0.5000    0.0000    0.5000
  band No.  band energies     occupation
    173      -3.2387      2.00000
    174      -2.9403      2.00000
    175       3.7445      0.00000
    176       3.8251      0.00000
 k-point     7 :       0.0000    0.5000    0.5000
  band No.  band energies     occupation
    173      -3.2225      2.00000
    174      -2.8111      2.00000
    175       3.5711      0.00000
    176       3.8334      0.00000
 k-point     8 :       0.5000    0.5000    0.5000
  band No.  band energies     occupation
    173      -3.2228      2.00000
    174      -2.9297      2.00000
    175       3.5732      0.00000
    176       3.8261      0.00000
 k-point     9 :       0.3333   -0.3333    0.3333
  band No.  band energies     occupation
    173      -3.2051      2.00000
    174      -2.8935      2.00000
    175       3.5237      0.00000
    176       3.8765      0.00000
```

The valence top lies at Γ and the conduction bottom at (0, 0.5, 0), so the gap is 3.4972 − (-2.7660) = 6.263 eV. Among these points the least direct gap is 6.306 eV, at (0, 0.5, 0). At the same settings the hybrid thus changes the gap by +1.038 eV. Those settings, with no rVV10, a lower cutoff and fewer points, take the gap from r²SCAN+rVV10's 5.237 to 5.225 eV, which no error bar here covers. Against the gap of the spectrum's own bands, HSE06's lies 6.2632 − 5.2374 = 1.0258 eV higher. Moving all their empty levels up by that puts their least direct gap at 5.262 + 1.026 = 6.29 eV.

For an error bar both were run again on a 2×1×1 mesh. First r²SCAN, then HSE06:

```
 k-point     1 :       0.0000    0.0000    0.0000
  band No.  band energies     occupation
    173      -2.2083      2.00000
    174      -2.0241      2.00000
    175       3.3867      0.00000
    176       3.6832      0.00000
 k-point     3 :       0.3333   -0.3333    0.3333
  band No.  band energies     occupation
    173      -2.1717      2.00000
    174      -2.0751      2.00000
    175       3.2278      0.00000
    176       3.5661      0.00000
```

```
 k-point     1 :       0.0000    0.0000    0.0000
  band No.  band energies     occupation
    173      -3.1720      2.00000
    174      -2.7738      2.00000
    175       3.7204      0.00000
    176       4.0087      0.00000
 k-point     3 :       0.3333   -0.3333    0.3333
  band No.  band energies     occupation
    173      -3.1945      2.00000
    174      -2.8808      2.00000
    175       3.5173      0.00000
    176       3.8716      0.00000
```

Here the gaps are 3.2278 − (-2.0241) = 5.252 eV and 3.5173 − (-2.7738) = 6.291 eV, so the hybrid's change is +1.039 eV. HSE06's gaps on the two meshes differ by |6.2632 − 6.2911| = 0.0279 eV.

Heavy atoms' orbitals make up part of the band edges, so r²SCAN was also run with spinors and spin–orbit coupling, self-consistently on a 2×2×2 mesh with the band edges' own points added. These are the edges without the coupling, and then with it, where each level holds one electron.

```
 k-point     1 :       0.0000    0.0000    0.0000
  band No.  band energies     occupation
    173      -2.2111      2.00000
    174      -2.0270      2.00000
    175       3.3896      0.00000
    176       3.6839      0.00000
 k-point     3 :       0.0000    0.5000    0.0000
  band No.  band energies     occupation
    173      -2.1656      2.00000
    174      -2.0510      2.00000
    175       3.1981      0.00000
    176       3.7194      0.00000
```

```
 k-point     1 :       0.0000    0.0000    0.0000
  band No.  band energies     occupation
    345      -2.2229      1.00000
    346      -2.2229      1.00000
    347      -2.0362      1.00000
    348      -2.0362      1.00000
    349       2.8760      0.00000
    350       2.8760      0.00000
    351       3.0899      0.00000
    352       3.0899      0.00000
 k-point     9 :       0.3333   -0.3333    0.3333
  band No.  band energies     occupation
    345      -2.1895      1.00000
    346      -2.1815      1.00000
    347      -2.0941      1.00000
    348      -2.0871      1.00000
    349       2.7529      0.00000
    350       2.8561      0.00000
    351       3.0008      0.00000
    352       3.0839      0.00000
```

The gap goes from 3.1981 − (-2.0270) = 5.225 eV to 2.7529 − (-2.0362) = 4.789 eV, a change of -0.436 eV. Added to HSE06's gap, that gives 5.83 eV. The spectrum below leaves the coupling out.

#### Which transitions are allowed

A transition's oscillator strength along an axis is f = ΔE |r|² / (ħ²/2m), with r the dipole between its two states, read from VASP's file WAVEDER. It is added up over degenerate levels, for one spin. ħ²/2m is 3.810 eV Å². Here and below, physical constants are CODATA's. V1 is the highest filled band and C1 the lowest empty one. Here a transition counts as allowed if f reaches 0.05 along some axis, as forbidden if it stays under 0.001, and as weak in between. These are the lowest at the points of the further run, among those from at most the 11 highest filled bands to at most the 7 lowest empty ones, with r²SCAN+rVV10's own energies.

At (0, 0.333, 0):

| ΔE (eV) | From | To | r² along x, y, z (Å²) | f along x | f along y | f along z | Kind |
| --- | --- | --- | --- | --- | --- | --- | --- |
| 5.262 | V1 (F p 82% and Bi s 14%) | C1 (F p 40%, Sb s 32% and Bi p 16%) | 0.0047, 0.0182, 0.0011 | 0.0065 | 0.0252 | 0.0015 | weak |
| 5.394 | V2 (F p 86% and Bi s 11%) | C1 (F p 40%, Sb s 32% and Bi p 16%) | 0.0070, 0.0516, 0.0108 | 0.0099 | 0.0731 | 0.0153 | allowed |
| 5.510 | V3 (F p 91%) | C1 (F p 40%, Sb s 32% and Bi p 16%) | 0.0021, 0.0297, 0.0045 | 0.0030 | 0.0429 | 0.0065 | weak |
| 5.657 | V4 (F p 91%) | C1 (F p 40%, Sb s 32% and Bi p 16%) | 0.0054, 0.0038, 0.0123 | 0.0080 | 0.0056 | 0.0182 | weak |
| 5.685 | V5 (F p 83% and Bi s 14%) | C1 (F p 40%, Sb s 32% and Bi p 16%) | 0.0025, 0.0691, 0.0055 | 0.0037 | 0.1031 | 0.0083 | allowed |
| 5.733 | V1 (F p 82% and Bi s 14%) | C2 (F p 39%, Sb s 31% and Bi p 19%) | 0.0057, 0.0154, 0.0432 | 0.0086 | 0.0232 | 0.0650 | allowed |
| 5.797 | V6 (F p 98%) | C1 (F p 40%, Sb s 32% and Bi p 16%) | 0.0014, 0.0112, 0.0041 | 0.0022 | 0.0171 | 0.0062 | weak |
| 5.828 | V7 (F p 98%) | C1 (F p 40%, Sb s 32% and Bi p 16%) | 0.0008, 0.0016, 0.0074 | 0.0013 | 0.0024 | 0.0113 | weak |
| 5.865 | V2 (F p 86% and Bi s 11%) | C2 (F p 39%, Sb s 31% and Bi p 19%) | 0.0026, 0.0022, 0.0226 | 0.0040 | 0.0034 | 0.0347 | weak |
| 5.907 | V8 (F p 94%) | C1 (F p 40%, Sb s 32% and Bi p 16%) | 0.0149, 0.0431, 0.0069 | 0.0231 | 0.0668 | 0.0107 | allowed |
| 5.949 | V9 (F p 98%) | C1 (F p 40%, Sb s 32% and Bi p 16%) | 0.0115, 0.0060, 0.0076 | 0.0179 | 0.0094 | 0.0119 | weak |
| 5.981 | V3 (F p 91%) | C2 (F p 39%, Sb s 31% and Bi p 19%) | 0.0032, 0.0111, 0.0341 | 0.0050 | 0.0174 | 0.0535 | allowed |

At Γ:

| ΔE (eV) | From | To | r² along x, y, z (Å²) | f along x | f along y | f along z | Kind |
| --- | --- | --- | --- | --- | --- | --- | --- |
| 5.402 | V1 (F p 79% and Bi s 17%) | C1 (F p 41%, Sb s 34% and Bi p 14%) | 0.0056, 0.1565, 0.0033 | 0.0079 | 0.2219 | 0.0046 | allowed |
| 5.588 | V2 (F p 87%) | C1 (F p 41%, Sb s 34% and Bi p 14%) | 0.0013, 0.0944, 0.0025 | 0.0019 | 0.1385 | 0.0037 | allowed |
| 5.658 | V3 (F p 89%) | C1 (F p 41%, Sb s 34% and Bi p 14%) | 0.0000, 0.0410, 0.0019 | 0.0001 | 0.0609 | 0.0028 | allowed |
| 5.698 | V1 (F p 79% and Bi s 17%) | C2 (F p 40%, Sb s 31% and Bi p 18%) | 0.0044, 0.0004, 0.0310 | 0.0066 | 0.0006 | 0.0464 | weak |
| 5.795 | V4 (F p 93%) | C1 (F p 41%, Sb s 34% and Bi p 14%) | 0.0021, 0.0002, 0.0248 | 0.0032 | 0.0003 | 0.0377 | weak |
| 5.860 | V5 (F p 84% and Bi s 13%) | C1 (F p 41%, Sb s 34% and Bi p 14%) | 0.0003, 0.0029, 0.0341 | 0.0004 | 0.0044 | 0.0524 | allowed |
| 5.884 | V2 (F p 87%) | C2 (F p 40%, Sb s 31% and Bi p 18%) | 0.0033, 0.0001, 0.0374 | 0.0051 | 0.0001 | 0.0577 | allowed |
| 5.939 | V6 (F p 98%) | C1 (F p 41%, Sb s 34% and Bi p 14%) | 0.0008, 0.0014, 0.0059 | 0.0012 | 0.0022 | 0.0092 | weak |
| 5.954 | V3 (F p 89%) | C2 (F p 40%, Sb s 31% and Bi p 18%) | 0.0050, 0.0464, 0.0000 | 0.0078 | 0.0726 | 0.0000 | allowed |
| 5.992 | V1 (F p 79% and Bi s 17%) | C3 (F p 40%, Sb s 31% and Bi p 19%) | 0.0208, 0.0231, 0.0019 | 0.0327 | 0.0363 | 0.0030 | weak |
| 6.003 | V7 (F p 97%) | C1 (F p 41%, Sb s 34% and Bi p 14%) | 0.0000, 0.0002, 0.0000 | 0.0001 | 0.0003 | 0.0000 | forbidden |
| 6.070 | V8 (F p 98%) | C1 (F p 41%, Sb s 34% and Bi p 14%) | 0.0040, 0.0001, 0.0012 | 0.0064 | 0.0002 | 0.0019 | weak |

At (0.333, -0.333, 0.333):

| ΔE (eV) | From | To | r² along x, y, z (Å²) | f along x | f along y | f along z | Kind |
| --- | --- | --- | --- | --- | --- | --- | --- |
| 5.290 | V1 (F p 91%) | C1 (F p 37%, Sb s 30% and Bi p 20%) | 0.0272, 0.0103, 0.0000 | 0.0378 | 0.0143 | 0.0001 | weak |
| 5.386 | V2 (F p 83% and Bi s 14%) | C1 (F p 37%, Sb s 30% and Bi p 20%) | 0.0147, 0.0352, 0.0027 | 0.0208 | 0.0498 | 0.0039 | weak |
| 5.567 | V3 (F p 91%) | C1 (F p 37%, Sb s 30% and Bi p 20%) | 0.0210, 0.0327, 0.0188 | 0.0307 | 0.0477 | 0.0275 | weak |
| 5.630 | V1 (F p 91%) | C2 (F p 37%, Sb s 29% and Bi p 21%) | 0.0252, 0.0041, 0.0161 | 0.0372 | 0.0061 | 0.0238 | weak |
| 5.659 | V4 (F p 92%) | C1 (F p 37%, Sb s 30% and Bi p 20%) | 0.0004, 0.0113, 0.0084 | 0.0006 | 0.0167 | 0.0124 | weak |
| 5.712 | V5 (F p 83% and Bi s 14%) | C1 (F p 37%, Sb s 30% and Bi p 20%) | 0.0213, 0.0597, 0.0168 | 0.0319 | 0.0895 | 0.0252 | allowed |
| 5.725 | V2 (F p 83% and Bi s 14%) | C2 (F p 37%, Sb s 29% and Bi p 21%) | 0.0244, 0.0023, 0.0110 | 0.0367 | 0.0035 | 0.0165 | weak |
| 5.800 | V6 (F p 97%) | C1 (F p 37%, Sb s 30% and Bi p 20%) | 0.0060, 0.0039, 0.0004 | 0.0091 | 0.0059 | 0.0006 | weak |
| 5.817 | V7 (F p 95%) | C1 (F p 37%, Sb s 30% and Bi p 20%) | 0.0021, 0.0185, 0.0011 | 0.0033 | 0.0283 | 0.0017 | weak |
| 5.873 | V8 (F p 89%) | C1 (F p 37%, Sb s 30% and Bi p 20%) | 0.0278, 0.0856, 0.0135 | 0.0428 | 0.1319 | 0.0208 | allowed |
| 5.907 | V3 (F p 91%) | C2 (F p 37%, Sb s 29% and Bi p 21%) | 0.0263, 0.0032, 0.0108 | 0.0408 | 0.0050 | 0.0167 | weak |
| 5.954 | V9 (F p 98%) | C1 (F p 37%, Sb s 30% and Bi p 20%) | 0.0016, 0.0017, 0.0020 | 0.0024 | 0.0026 | 0.0032 | weak |

The lowest transition, at (0, 0.333, 0), goes from F p 82% and Bi s 14% to F p 40%, Sb s 32% and Bi p 16%. It is weak, with f = 0.025 along y. The lowest allowed one at the points listed lies 0.132 eV higher, at (0, 0.333, 0).

#### The spectrum

These are rows of VASP's imaginary part, every 0.1 eV and then every 0.5, on the 3×3×3 mesh, from just under the gap, before any shift.

```
  frequency dependent IMAGINARY DIELECTRIC FUNCTION (independent particle, no local field effects) density-density
     E(ev)      X         Y         Z        XY        YZ        ZX
    5.000000    0.000000    0.000000    0.000000    0.000000    0.000000    0.000000
    5.100000    0.000000    0.000000    0.000000    0.000000    0.000000    0.000000
    5.200000    0.000000    0.000000    0.000000    0.000000    0.000000    0.000000
    5.300000    0.049787    0.079800    0.047516    0.032792   -0.002686   -0.023516
    5.400000    0.181409    0.814530    0.188618    0.047659    0.008439   -0.105849
    5.500000    0.069052    1.070518    0.100385   -0.132769    0.065751   -0.034484
    5.600000    0.064308    0.332958    0.104953   -0.025497    0.030197   -0.004893
    5.700000    0.567689    0.735184    0.525010   -0.166607    0.242095   -0.178925
    5.800000    0.247066    0.844319    0.918732   -0.096828    0.311422   -0.115629
    5.900000    0.696145    0.638922    0.523272   -0.232336   -0.034002   -0.063043
    6.000000    0.927004    1.013863    0.815148   -0.266256    0.092503   -0.094680
    6.100000    1.021462    1.470792    1.758554   -0.039533    0.494368    0.144316
    6.200000    0.554147    0.833179    0.743329   -0.130174   -0.015301    0.027867
    6.300000    1.041770    0.989327    0.855946   -0.304605   -0.205507    0.199552
    6.400000    1.842773    0.887741    1.432612   -0.128678   -0.366325    0.185018
    6.500000    2.315329    1.327427    1.228070    0.462488   -0.218635    0.012161
    6.600000    2.746900    1.638815    1.510452    0.462261    0.082125   -0.436392
    6.700000    1.959240    1.982025    1.738629    0.279299    0.161390    0.257576
    6.800000    2.282621    1.777326    1.742186    0.247230   -0.111091    0.507106
    6.900000    2.251516    2.255358    3.050069    0.096744    0.169910    0.062159
    7.000000    2.126760    1.805038    2.328180    0.159636    0.129342   -0.256711
    7.100000    2.969594    2.943246    2.732102    0.213516    0.246556    0.380902
    7.200000    2.389237    2.286680    2.039193   -0.148716   -0.163458    0.005117
    7.300000    2.795937    2.533544    2.394668   -0.046720   -0.229389   -0.105522
    7.400000    2.101600    1.637404    1.982004    0.073682   -0.107239   -0.187402
    7.500000    2.543168    1.920982    2.101089    0.231057   -0.262569   -0.132941
    7.600000    2.416531    1.631339    2.099250    0.046774   -0.126159   -0.048004
    7.700000    2.431031    1.818962    2.731581    0.206298   -0.242965    0.286531
    7.800000    1.791332    1.750874    2.929709    0.099209   -0.423350   -0.157486
    7.900000    1.906931    2.012211    2.478710    0.101688   -0.332968   -0.077692
    8.000000    1.511997    1.709062    2.046847    0.160483   -0.215735   -0.013630
    8.100000    1.476924    1.627396    2.229757   -0.018040   -0.181388    0.070635
    8.200000    1.175410    1.477857    1.618904   -0.018546   -0.116782    0.130291
    8.300000    1.229327    1.454531    1.628474    0.050879   -0.097309    0.036413
    8.400000    1.356238    1.339934    1.588708    0.040570   -0.069886   -0.030086
    8.500000    1.376311    1.426245    1.678887   -0.022616   -0.016772    0.032416
    8.600000    1.410671    1.362859    1.567768   -0.037561   -0.043176    0.063697
    8.700000    1.513258    1.409763    1.839423   -0.090806   -0.046148    0.000359
    8.800000    1.548888    1.490610    1.771871    0.007426   -0.077407    0.067285
    8.900000    1.420262    1.534171    1.947453    0.042853   -0.012485   -0.002517
    9.000000    1.783253    1.451597    1.541280   -0.128674    0.064273    0.102327
    9.100000    1.621535    1.379401    1.691132   -0.095057   -0.094633   -0.014629
    9.200000    1.362271    1.595958    1.851562   -0.090271    0.091470    0.017652
    9.300000    2.178749    1.474660    1.639430   -0.069457    0.038981    0.276509
    9.400000    1.412321    1.614853    1.738031   -0.061124   -0.014082    0.005419
    9.500000    1.707826    1.725440    1.963426   -0.137356    0.095901   -0.148542
    9.600000    2.130797    1.565925    2.169426   -0.086785    0.242328    0.293932
    9.700000    1.908908    1.426415    2.041245   -0.051965   -0.171614    0.154652
    9.800000    1.717724    1.762279    2.359692    0.018350   -0.270495   -0.309688
    9.900000    1.865192    1.710768    2.067138   -0.093953    0.015189   -0.152871
   10.000000    1.706773    1.668068    1.961015   -0.036671   -0.446595   -0.069252
   10.100000    1.349723    1.526096    1.761192    0.025606   -0.346545   -0.105326
   10.200000    1.210401    1.305350    1.401414    0.003628   -0.157314   -0.134689
   10.300000    1.204668    1.274663    1.336617    0.031638   -0.159548   -0.068599
   10.400000    1.850603    1.063694    1.057217    0.075458   -0.101553   -0.001383
   10.500000    1.417353    1.131551    1.287709    0.034453   -0.095036   -0.083070
   10.600000    1.064778    1.191940    1.011485   -0.170007    0.077883   -0.089571
   10.700000    1.406271    1.248145    0.997748   -0.212332   -0.067119   -0.147930
   10.800000    1.121926    0.750350    0.958480   -0.068693    0.033352   -0.185881
   10.900000    1.095180    1.091624    0.851950   -0.178681    0.123882   -0.110419
   11.000000    1.258272    0.612157    0.764171    0.036561   -0.009254   -0.040900
   11.100000    1.165473    0.650335    0.768106   -0.008082   -0.100263    0.066289
   11.200000    1.065941    0.717062    0.816173   -0.008290    0.009647    0.007822
   11.300000    1.283802    0.746617    0.892103   -0.005710   -0.072534    0.142780
   11.400000    0.949670    0.707461    0.737242    0.080277    0.002457    0.050460
   11.500000    0.815585    0.766941    0.734190   -0.005990   -0.044078    0.023997
   11.600000    0.820204    0.763175    0.830211    0.024819   -0.012090   -0.025167
   11.700000    1.056972    0.807904    0.916069   -0.015228   -0.099396    0.022054
   11.800000    1.109277    0.900571    0.870330    0.111152   -0.014508   -0.048182
   11.900000    1.361789    0.858765    1.077093    0.063683   -0.037556   -0.003375
   12.000000    1.488769    1.098998    1.164375    0.099138   -0.032431   -0.048411
   12.100000    1.102949    1.072043    1.167616    0.064269   -0.110364   -0.008525
   12.200000    1.207605    1.068793    1.128022   -0.031488   -0.018819    0.007930
   12.300000    1.155413    1.376137    1.297062    0.076751   -0.057225    0.018919
   12.400000    1.002624    1.167506    1.318519    0.038594   -0.131875    0.010514
   12.500000    1.125267    1.339683    1.420270    0.083705   -0.123758    0.059202
   12.600000    1.281046    1.299051    1.363025    0.091058   -0.135444   -0.040327
   12.700000    1.066508    1.432753    1.557206    0.234309   -0.018675    0.124719
   12.800000    1.168819    1.400934    1.468921    0.244670   -0.122233    0.015056
   12.900000    1.104708    1.581866    1.452730    0.179604   -0.154876    0.078656
   13.000000    0.912482    1.470319    1.477447    0.114524   -0.196665   -0.001375
   13.100000    1.201272    1.333709    1.448420    0.078519    0.010838   -0.019235
   13.200000    1.091339    1.405167    1.335511    0.129793    0.092946   -0.097714
   13.300000    1.230094    1.122696    1.265923   -0.008234    0.048568   -0.149206
   13.400000    1.230556    1.057641    1.329945    0.033029    0.105690   -0.072334
   13.500000    1.217640    1.209720    1.375205    0.096467    0.223775   -0.115155
   13.600000    1.138192    0.992689    1.180529   -0.050614    0.035549    0.031651
   13.700000    1.105414    1.048136    1.115159   -0.066555    0.107517   -0.017616
   13.800000    1.278476    1.201862    1.210907   -0.202913    0.129993    0.004204
   13.900000    1.235096    1.218862    1.227412   -0.049633   -0.001765    0.035972
   14.000000    1.019277    1.176891    0.936388   -0.113129   -0.013133   -0.013946
   14.100000    1.136951    1.143809    0.966388   -0.048384    0.001824    0.094752
   14.200000    0.938857    1.106921    0.941052   -0.002238    0.048812    0.045663
   14.300000    1.019255    1.103500    1.038295   -0.017165    0.035083    0.022478
   14.400000    0.960728    1.346802    1.074101   -0.008364    0.129867   -0.023933
   14.500000    0.904628    1.141427    0.997989    0.043089    0.100460    0.013733
   14.600000    0.844516    1.068524    1.022353   -0.041643    0.131344   -0.009427
   14.700000    0.886466    1.237847    1.251728    0.051787    0.120310    0.100030
   14.800000    0.864698    1.136623    0.990044    0.023573    0.096634    0.100880
   14.900000    0.901543    0.957694    0.975106   -0.007719    0.063057    0.098766
   15.000000    1.058764    1.081674    1.056011    0.027422    0.033346    0.130702
   15.100000    1.158671    1.122790    1.137974    0.015339    0.077195    0.159043
   15.200000    1.106964    1.157390    1.159368    0.062932    0.066848    0.082011
   15.500000    1.103869    1.345544    1.083103    0.142367    0.029152    0.060190
   16.000000    1.196138    1.126958    1.093740   -0.005337   -0.042848   -0.088511
   16.500000    1.094609    1.077194    1.031790   -0.015992    0.101021   -0.020625
   17.000000    1.208654    1.090177    1.131677    0.147271    0.063271   -0.084008
   17.500000    1.094522    0.920336    0.921468    0.038043   -0.008324   -0.080829
   18.000000    1.148985    0.983673    1.036783    0.028323    0.028400   -0.040177
   18.500000    1.186408    1.365404    1.372757    0.004530    0.064263    0.019598
   19.000000    1.205625    1.276839    1.288268    0.010538   -0.034260   -0.025687
   19.500000    1.098050    1.197735    1.134831   -0.020828   -0.027026   -0.017043
   20.000000    1.104516    1.256568    1.105492    0.007215    0.020587   -0.006812
   20.500000    1.097636    1.194480    1.102969   -0.024352   -0.009028    0.082319
   21.000000    1.058393    1.101911    1.052348    0.015177    0.047760    0.057152
   21.500000    1.140875    1.135258    1.081504   -0.068334   -0.032332    0.032647
   22.000000    0.995271    1.012612    1.025611   -0.076902   -0.019716    0.010882
   22.500000    0.899088    0.858632    0.873651   -0.014446    0.001980    0.051101
   23.000000    0.859656    0.785536    0.874250   -0.009301   -0.022196   -0.001306
   23.500000    0.810516    0.762595    0.764645    0.006766    0.020644    0.046334
```

Every transition under 30 eV was moved up by the 1.026 eV that brings the gap to HSE06's, with its dipole kept, and ε₁ was found again. That takes the mean static permittivity from 2.37 to 2.25, with principal values from 2.22 to 2.28.

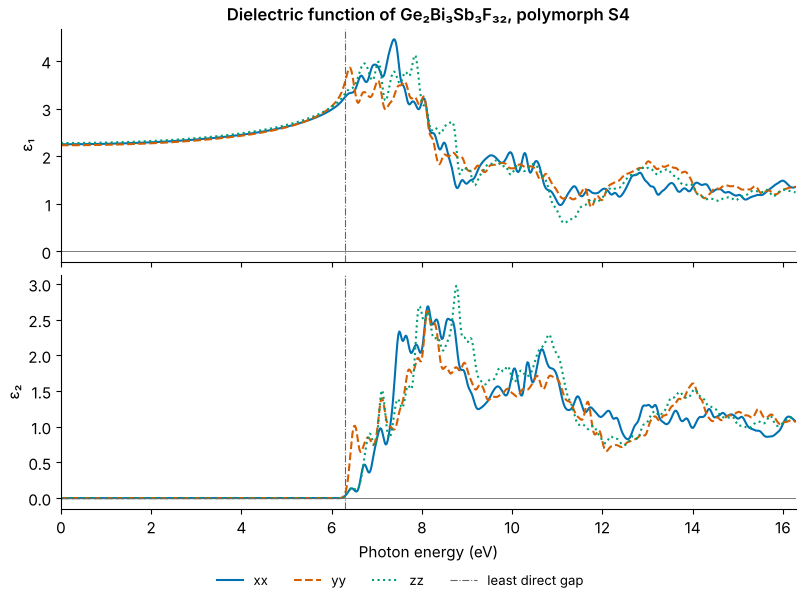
The real (top) and imaginary (bottom) diagonal parts of the dielectric tensor from independent transitions in r²SCAN+rVV10, moved up by 1.03 eV to HSE06's gap, smoothed by 0.05 eV.

The table gives the tensor that results, in the axes above, each value as a mean over 0.02 eV. The complex index is n + ik = √ε, the absorption coefficient is α = 4πk/λ, and the reflectance face on is |(√ε − 1)/(√ε + 1)|². In the table n, k and α are those of the mean of the tensor's diagonal, and R is the mean over its three principal polarisations.

| Energy (eV) | ε₁ xx | ε₁ yy | ε₁ zz | ε₁ xy | ε₁ xz | ε₁ yz | ε₂ xx | ε₂ yy | ε₂ zz | ε₂ xy | ε₂ xz | ε₂ yz | n | k | α (1/µm) | R (%) |
| --- | --- | --- | --- | --- | --- | --- | --- | --- | --- | --- | --- | --- | --- | --- | --- | --- |
| 0.0 | 2.25 | 2.23 | 2.28 | 0.01 | 0.00 | -0.01 | 0.00 | 0.00 | 0.00 | 0.00 | 0.00 | 0.00 | 1.501 | 0.000 | 0.00 | 4.0 |
| 0.5 | 2.25 | 2.23 | 2.28 | 0.01 | 0.00 | -0.01 | 0.00 | 0.00 | 0.00 | 0.00 | 0.00 | 0.00 | 1.502 | 0.000 | 0.00 | 4.0 |
| 1.0 | 2.26 | 2.24 | 2.29 | 0.01 | 0.00 | -0.02 | 0.00 | 0.00 | 0.00 | 0.00 | 0.00 | 0.00 | 1.504 | 0.000 | 0.00 | 4.1 |
| 1.5 | 2.27 | 2.25 | 2.30 | 0.01 | 0.00 | -0.02 | 0.00 | 0.00 | 0.00 | 0.00 | 0.00 | 0.00 | 1.509 | 0.000 | 0.00 | 4.1 |
| 2.0 | 2.29 | 2.27 | 2.32 | 0.01 | 0.00 | -0.02 | 0.00 | 0.00 | 0.00 | 0.00 | 0.00 | 0.00 | 1.515 | 0.000 | 0.00 | 4.2 |
| 2.5 | 2.32 | 2.30 | 2.35 | 0.01 | 0.00 | -0.02 | 0.00 | 0.00 | 0.00 | 0.00 | 0.00 | 0.00 | 1.523 | 0.000 | 0.00 | 4.3 |
| 3.0 | 2.35 | 2.33 | 2.38 | 0.01 | 0.00 | -0.02 | 0.00 | 0.00 | 0.00 | 0.00 | 0.00 | 0.00 | 1.534 | 0.000 | 0.00 | 4.4 |
| 3.5 | 2.39 | 2.37 | 2.42 | 0.01 | 0.00 | -0.02 | 0.00 | 0.00 | 0.00 | 0.00 | 0.00 | 0.00 | 1.548 | 0.000 | 0.00 | 4.6 |
| 4.0 | 2.45 | 2.43 | 2.48 | 0.01 | -0.01 | -0.02 | 0.00 | 0.00 | 0.00 | 0.00 | 0.00 | 0.00 | 1.566 | 0.000 | 0.00 | 4.9 |
| 4.5 | 2.52 | 2.50 | 2.56 | 0.01 | -0.01 | -0.02 | 0.00 | 0.00 | 0.00 | 0.00 | 0.00 | 0.00 | 1.590 | 0.000 | 0.00 | 5.2 |
| 5.0 | 2.62 | 2.61 | 2.66 | 0.01 | -0.01 | -0.02 | 0.00 | 0.00 | 0.00 | 0.00 | 0.00 | 0.00 | 1.621 | 0.000 | 0.00 | 5.6 |
| 5.3 | 2.70 | 2.69 | 2.74 | 0.01 | -0.01 | -0.01 | 0.00 | 0.00 | 0.00 | 0.00 | 0.00 | 0.00 | 1.646 | 0.000 | 0.00 | 6.0 |
| 5.4 | 2.73 | 2.73 | 2.77 | 0.01 | -0.01 | -0.01 | 0.00 | 0.00 | 0.00 | 0.00 | 0.00 | 0.00 | 1.655 | 0.000 | 0.00 | 6.1 |
| 5.5 | 2.76 | 2.76 | 2.80 | 0.01 | -0.01 | -0.01 | 0.00 | 0.00 | 0.00 | 0.00 | 0.00 | 0.00 | 1.665 | 0.000 | 0.00 | 6.2 |
| 5.6 | 2.79 | 2.80 | 2.84 | 0.01 | -0.01 | -0.01 | 0.00 | 0.00 | 0.00 | 0.00 | 0.00 | 0.00 | 1.677 | 0.000 | 0.00 | 6.4 |
| 5.7 | 2.83 | 2.85 | 2.88 | 0.01 | -0.01 | -0.01 | 0.00 | 0.00 | 0.00 | 0.00 | 0.00 | 0.00 | 1.689 | 0.000 | 0.00 | 6.6 |
| 5.8 | 2.88 | 2.91 | 2.92 | 0.01 | -0.02 | -0.01 | 0.00 | 0.00 | 0.00 | 0.00 | 0.00 | 0.00 | 1.703 | 0.000 | 0.00 | 6.8 |
| 5.9 | 2.92 | 2.97 | 2.97 | 0.00 | -0.02 | -0.01 | 0.00 | 0.00 | 0.00 | 0.00 | 0.00 | 0.00 | 1.719 | 0.000 | 0.00 | 7.0 |
| 6.0 | 2.98 | 3.05 | 3.03 | 0.00 | -0.02 | 0.00 | 0.00 | 0.00 | 0.00 | 0.00 | 0.00 | 0.00 | 1.738 | 0.000 | 0.00 | 7.3 |
| 6.1 | 3.04 | 3.14 | 3.10 | 0.00 | -0.03 | 0.00 | 0.00 | 0.00 | 0.00 | 0.00 | 0.00 | 0.00 | 1.760 | 0.000 | 0.00 | 7.6 |
| 6.2 | 3.13 | 3.28 | 3.19 | 0.00 | -0.04 | 0.01 | 0.00 | 0.00 | 0.00 | 0.00 | 0.00 | 0.00 | 1.789 | 0.000 | 0.00 | 8.0 |
| 6.3 | 3.26 | 3.56 | 3.33 | 0.02 | -0.07 | 0.01 | 0.03 | 0.03 | 0.02 | 0.02 | -0.01 | 0.00 | 1.839 | 0.007 | 0.44 | 8.7 |
| 6.4 | 3.35 | 4.04 | 3.44 | -0.05 | -0.07 | 0.04 | 0.11 | 0.34 | 0.12 | 0.07 | -0.07 | -0.01 | 1.901 | 0.050 | 3.22 | 9.7 |
| 6.5 | 3.32 | 3.44 | 3.43 | -0.17 | 0.02 | 0.12 | 0.10 | 0.96 | 0.11 | -0.10 | -0.04 | 0.04 | 1.846 | 0.105 | 6.94 | 9.1 |
| 6.6 | 3.59 | 2.88 | 3.67 | -0.01 | -0.04 | 0.04 | 0.05 | 0.47 | 0.09 | -0.05 | -0.01 | 0.05 | 1.840 | 0.056 | 3.72 | 8.8 |
| 6.7 | 3.65 | 3.29 | 3.95 | -0.02 | -0.05 | 0.14 | 0.54 | 0.72 | 0.44 | -0.17 | -0.16 | 0.18 | 1.911 | 0.148 | 10.07 | 10.0 |
| 6.8 | 3.50 | 3.28 | 3.87 | 0.00 | 0.04 | 0.01 | 0.34 | 0.90 | 0.91 | -0.10 | -0.13 | 0.28 | 1.893 | 0.190 | 13.06 | 10.0 |
| 6.9 | 4.01 | 3.14 | 3.30 | 0.00 | 0.11 | -0.33 | 0.44 | 0.58 | 0.75 | -0.16 | -0.09 | 0.10 | 1.873 | 0.158 | 11.04 | 9.5 |
| 7.0 | 3.96 | 3.62 | 3.92 | 0.10 | 0.15 | 0.00 | 0.75 | 0.79 | 0.65 | -0.23 | -0.10 | 0.04 | 1.967 | 0.185 | 13.16 | 11.0 |
| 7.1 | 3.63 | 3.28 | 3.71 | 0.17 | 0.13 | -0.17 | 1.13 | 1.76 | 1.97 | 0.00 | 0.18 | 0.68 | 1.928 | 0.420 | 30.24 | 12.1 |
| 7.2 | 3.76 | 2.81 | 2.95 | 0.11 | 0.09 | -0.61 | 0.60 | 1.05 | 1.03 | -0.13 | -0.01 | 0.14 | 1.799 | 0.249 | 18.18 | 9.1 |
| 7.3 | 4.21 | 3.11 | 3.60 | 0.34 | 0.05 | -0.37 | 1.03 | 1.07 | 0.78 | -0.37 | 0.14 | -0.17 | 1.924 | 0.249 | 18.44 | 10.7 |
| 7.4 | 4.54 | 3.26 | 3.86 | 0.60 | -0.08 | -0.25 | 1.94 | 0.97 | 1.45 | -0.06 | -0.12 | -0.39 | 2.004 | 0.362 | 27.16 | 12.3 |
| 7.5 | 3.59 | 3.49 | 3.35 | 0.44 | 0.13 | 0.09 | 2.89 | 1.41 | 1.52 | 0.69 | -0.33 | -0.39 | 1.931 | 0.502 | 38.17 | 12.8 |
| 7.6 | 3.82 | 3.67 | 3.87 | 0.22 | -0.10 | 0.20 | 1.95 | 1.26 | 1.19 | 0.31 | -0.11 | -0.02 | 1.980 | 0.370 | 28.52 | 12.2 |
| 7.7 | 3.00 | 3.42 | 3.68 | 0.02 | 0.39 | -0.08 | 2.10 | 2.09 | 1.83 | 0.37 | 0.12 | 0.19 | 1.909 | 0.525 | 40.98 | 12.7 |
| 7.8 | 3.41 | 3.30 | 4.13 | -0.12 | 0.20 | -0.13 | 2.17 | 1.78 | 1.45 | 0.40 | 0.44 | -0.01 | 1.956 | 0.460 | 36.39 | 12.7 |
| 7.9 | 3.02 | 3.26 | 4.13 | -0.16 | -0.20 | 0.08 | 2.31 | 2.22 | 2.97 | 0.15 | 0.03 | 0.08 | 1.968 | 0.636 | 50.92 | 14.5 |
| 8.0 | 3.26 | 3.20 | 3.01 | -0.05 | -0.10 | -0.17 | 1.79 | 1.60 | 2.62 | 0.06 | -0.15 | 0.06 | 1.857 | 0.539 | 43.70 | 12.3 |
| 8.1 | 3.33 | 3.15 | 3.29 | -0.04 | 0.20 | -0.15 | 2.66 | 2.79 | 2.39 | 0.13 | 0.26 | 0.18 | 1.928 | 0.678 | 55.64 | 14.6 |
| 8.2 | 2.40 | 2.41 | 2.28 | -0.20 | -0.35 | -0.44 | 2.14 | 1.97 | 2.05 | -0.04 | 0.10 | -0.01 | 1.658 | 0.619 | 51.48 | 11.2 |
| 8.3 | 2.49 | 2.04 | 2.58 | -0.07 | -0.27 | -0.13 | 2.38 | 2.45 | 2.08 | 0.11 | -0.06 | -0.32 | 1.684 | 0.683 | 57.49 | 12.2 |
| 8.4 | 1.95 | 1.70 | 2.33 | 0.14 | 0.03 | -0.12 | 2.37 | 1.89 | 2.34 | -0.03 | -0.36 | -0.14 | 1.576 | 0.699 | 59.53 | 11.5 |
| 8.5 | 2.45 | 2.11 | 2.64 | 0.10 | 0.00 | -0.20 | 2.37 | 1.85 | 2.05 | 0.21 | -0.08 | -0.22 | 1.670 | 0.625 | 53.83 | 11.1 |
| 8.6 | 1.85 | 1.90 | 2.57 | -0.09 | 0.12 | -0.09 | 2.44 | 1.64 | 2.11 | 0.08 | -0.07 | -0.18 | 1.590 | 0.650 | 56.66 | 10.9 |
| 8.7 | 1.60 | 2.11 | 2.78 | 0.03 | 0.02 | -0.27 | 2.72 | 1.81 | 2.52 | 0.21 | 0.30 | -0.15 | 1.637 | 0.718 | 63.30 | 12.5 |
| 8.8 | 1.25 | 1.86 | 1.52 | -0.17 | -0.01 | -0.05 | 1.89 | 1.82 | 3.28 | 0.15 | -0.20 | -0.39 | 1.472 | 0.792 | 70.62 | 12.6 |
| 8.9 | 1.66 | 2.12 | 2.08 | 0.00 | 0.11 | -0.03 | 1.84 | 1.89 | 2.00 | 0.10 | -0.09 | -0.27 | 1.531 | 0.623 | 56.23 | 9.9 |
| 9.0 | 1.37 | 1.66 | 1.68 | -0.12 | 0.07 | 0.11 | 1.52 | 1.77 | 1.88 | 0.16 | 0.02 | -0.19 | 1.397 | 0.617 | 56.30 | 8.8 |
| 9.1 | 1.51 | 1.67 | 1.50 | -0.23 | 0.16 | 0.16 | 1.48 | 1.63 | 2.37 | 0.05 | -0.01 | -0.23 | 1.408 | 0.648 | 59.81 | 9.6 |
| 9.2 | 1.61 | 1.81 | 1.38 | -0.09 | 0.05 | 0.15 | 1.22 | 1.45 | 1.73 | -0.05 | 0.17 | -0.11 | 1.373 | 0.534 | 49.78 | 7.3 |
| 9.3 | 1.82 | 1.66 | 1.62 | -0.08 | -0.07 | 0.06 | 1.30 | 1.70 | 1.69 | 0.06 | 0.08 | -0.01 | 1.416 | 0.552 | 52.05 | 7.9 |
| 9.4 | 1.93 | 1.54 | 1.74 | -0.14 | -0.02 | 0.06 | 1.34 | 1.50 | 1.55 | 0.06 | -0.03 | -0.07 | 1.416 | 0.516 | 49.21 | 7.3 |
| 9.5 | 2.01 | 1.86 | 1.88 | -0.13 | 0.03 | 0.07 | 1.37 | 1.38 | 1.70 | -0.02 | 0.04 | -0.03 | 1.473 | 0.504 | 48.50 | 7.5 |
| 9.6 | 2.00 | 1.80 | 1.85 | -0.09 | 0.03 | 0.03 | 1.46 | 1.42 | 1.59 | -0.04 | 0.06 | -0.06 | 1.464 | 0.509 | 49.55 | 7.5 |
| 9.7 | 1.89 | 1.86 | 1.93 | -0.05 | 0.01 | 0.09 | 1.61 | 1.45 | 2.01 | -0.07 | -0.02 | -0.14 | 1.489 | 0.567 | 55.77 | 8.6 |
| 9.8 | 1.85 | 1.84 | 1.77 | -0.04 | 0.02 | 0.03 | 1.47 | 1.48 | 1.72 | 0.00 | 0.13 | 0.03 | 1.451 | 0.537 | 53.34 | 7.8 |
| 9.9 | 2.00 | 1.76 | 1.75 | -0.10 | -0.05 | 0.06 | 1.43 | 1.62 | 1.99 | 0.07 | 0.02 | -0.03 | 1.471 | 0.571 | 57.31 | 8.6 |
| 10.0 | 2.09 | 1.78 | 1.61 | -0.17 | 0.01 | 0.06 | 1.78 | 1.47 | 1.60 | -0.07 | 0.10 | 0.05 | 1.459 | 0.553 | 56.03 | 8.2 |
| 10.1 | 1.53 | 1.74 | 1.81 | -0.05 | -0.15 | -0.02 | 1.74 | 1.34 | 1.61 | -0.12 | 0.08 | -0.05 | 1.414 | 0.554 | 56.68 | 7.9 |
| 10.2 | 1.75 | 1.86 | 1.74 | -0.06 | 0.04 | 0.10 | 1.33 | 1.51 | 1.82 | -0.02 | -0.01 | 0.04 | 1.439 | 0.539 | 55.77 | 7.8 |
| 10.3 | 2.42 | 1.76 | 1.70 | -0.04 | 0.06 | -0.03 | 1.93 | 1.53 | 1.72 | -0.05 | 0.26 | 0.07 | 1.513 | 0.571 | 59.62 | 8.9 |
| 10.4 | 1.37 | 1.83 | 1.77 | -0.06 | -0.25 | -0.06 | 1.61 | 1.57 | 1.73 | -0.06 | 0.03 | 0.01 | 1.411 | 0.579 | 61.05 | 8.4 |
| 10.5 | 1.92 | 1.79 | 1.87 | -0.08 | -0.13 | 0.14 | 1.65 | 1.70 | 1.96 | -0.12 | -0.16 | 0.06 | 1.488 | 0.595 | 63.30 | 9.0 |
| 10.6 | 1.86 | 1.42 | 1.69 | 0.06 | 0.14 | -0.21 | 1.99 | 1.74 | 2.08 | -0.14 | 0.13 | 0.28 | 1.449 | 0.668 | 71.76 | 10.2 |
| 10.7 | 1.32 | 1.58 | 1.51 | 0.07 | -0.30 | -0.35 | 2.07 | 1.48 | 2.15 | -0.07 | 0.23 | -0.12 | 1.392 | 0.683 | 74.03 | 10.3 |
| 10.8 | 1.25 | 1.61 | 1.38 | 0.08 | -0.32 | -0.14 | 1.81 | 1.75 | 2.43 | -0.02 | -0.24 | -0.30 | 1.389 | 0.718 | 78.56 | 10.7 |
| 10.9 | 1.23 | 1.42 | 0.94 | -0.03 | -0.03 | -0.11 | 1.80 | 1.65 | 2.08 | -0.05 | -0.16 | 0.01 | 1.303 | 0.709 | 78.30 | 10.3 |
| 11.0 | 1.05 | 1.27 | 0.88 | 0.04 | 0.00 | -0.32 | 1.71 | 1.67 | 2.03 | -0.03 | -0.12 | -0.37 | 1.257 | 0.718 | 80.01 | 10.4 |
| 11.1 | 0.98 | 1.12 | 0.61 | 0.03 | -0.07 | 0.18 | 1.41 | 1.52 | 1.82 | 0.03 | -0.06 | -0.43 | 1.167 | 0.678 | 76.31 | 9.6 |
| 11.2 | 1.16 | 1.14 | 0.59 | -0.01 | -0.07 | 0.27 | 1.25 | 1.33 | 1.48 | 0.04 | -0.14 | -0.24 | 1.145 | 0.591 | 67.04 | 8.0 |
| 11.3 | 1.28 | 1.08 | 0.70 | 0.07 | 0.07 | 0.10 | 1.23 | 1.36 | 1.37 | -0.02 | -0.13 | -0.14 | 1.158 | 0.569 | 65.16 | 7.3 |
| 11.4 | 1.50 | 1.05 | 0.68 | -0.01 | 0.04 | 0.18 | 1.33 | 1.18 | 1.13 | 0.06 | -0.02 | -0.09 | 1.162 | 0.522 | 60.34 | 6.6 |
| 11.5 | 1.19 | 1.17 | 1.03 | -0.10 | -0.04 | 0.19 | 1.40 | 1.13 | 0.99 | 0.02 | -0.06 | -0.04 | 1.174 | 0.501 | 58.35 | 5.7 |
| 11.6 | 1.19 | 1.43 | 0.98 | -0.24 | -0.03 | 0.21 | 1.17 | 1.08 | 1.06 | -0.07 | -0.07 | -0.01 | 1.190 | 0.462 | 54.33 | 5.3 |
| 11.7 | 1.35 | 0.94 | 1.08 | 0.12 | -0.05 | 0.00 | 1.30 | 1.54 | 0.92 | -0.34 | -0.17 | 0.09 | 1.186 | 0.528 | 62.65 | 6.4 |
| 11.8 | 1.22 | 0.96 | 1.07 | 0.09 | 0.03 | 0.11 | 1.28 | 0.84 | 1.15 | -0.04 | -0.19 | -0.06 | 1.145 | 0.476 | 56.89 | 5.2 |
| 11.9 | 1.16 | 1.25 | 1.03 | 0.04 | 0.12 | 0.04 | 1.15 | 0.98 | 0.88 | -0.13 | -0.11 | 0.12 | 1.155 | 0.434 | 52.38 | 4.5 |
| 12.0 | 1.34 | 0.97 | 1.10 | 0.17 | 0.20 | -0.08 | 1.10 | 0.77 | 0.80 | 0.00 | -0.08 | 0.04 | 1.136 | 0.392 | 47.70 | 3.9 |
| 12.1 | 1.30 | 1.33 | 1.31 | 0.08 | 0.15 | -0.08 | 1.21 | 0.61 | 0.71 | 0.00 | 0.09 | -0.09 | 1.200 | 0.351 | 43.10 | 3.4 |
| 12.2 | 1.08 | 1.40 | 1.24 | 0.08 | 0.06 | 0.11 | 1.15 | 0.74 | 0.92 | -0.03 | 0.04 | -0.08 | 1.180 | 0.395 | 48.88 | 4.1 |
| 12.3 | 1.34 | 1.47 | 1.37 | 0.10 | 0.08 | 0.00 | 1.22 | 0.78 | 0.85 | -0.02 | 0.11 | -0.06 | 1.242 | 0.382 | 47.57 | 4.0 |
| 12.4 | 1.14 | 1.50 | 1.32 | 0.13 | 0.01 | 0.07 | 0.91 | 0.68 | 0.75 | 0.03 | 0.03 | -0.01 | 1.195 | 0.327 | 41.09 | 3.1 |
| 12.5 | 1.27 | 1.64 | 1.49 | 0.04 | -0.02 | -0.03 | 0.82 | 0.74 | 0.73 | 0.02 | 0.03 | 0.00 | 1.250 | 0.306 | 38.71 | 3.1 |
| 12.6 | 1.49 | 1.63 | 1.61 | 0.09 | -0.06 | 0.01 | 0.79 | 0.78 | 0.78 | 0.02 | 0.03 | -0.01 | 1.292 | 0.303 | 38.70 | 3.3 |
| 12.7 | 1.63 | 1.69 | 1.61 | 0.07 | 0.02 | 0.00 | 1.06 | 0.83 | 0.97 | 0.01 | 0.01 | -0.11 | 1.331 | 0.358 | 46.06 | 4.3 |
| 12.8 | 1.66 | 1.78 | 1.77 | 0.14 | -0.01 | 0.06 | 1.01 | 0.82 | 0.76 | 0.09 | -0.03 | -0.05 | 1.356 | 0.318 | 41.23 | 4.1 |
| 12.9 | 1.56 | 1.72 | 1.75 | 0.02 | 0.05 | 0.00 | 1.44 | 0.93 | 1.11 | 0.10 | -0.06 | -0.02 | 1.362 | 0.425 | 55.56 | 5.5 |
| 13.0 | 1.56 | 2.00 | 1.81 | 0.07 | 0.05 | -0.02 | 1.29 | 0.90 | 1.00 | 0.07 | -0.08 | 0.01 | 1.392 | 0.382 | 50.37 | 5.3 |
| 13.1 | 1.31 | 1.79 | 1.70 | 0.00 | -0.01 | -0.07 | 1.16 | 1.08 | 1.17 | 0.09 | 0.06 | -0.10 | 1.334 | 0.425 | 56.47 | 5.3 |
| 13.2 | 1.11 | 1.64 | 1.54 | -0.02 | 0.02 | 0.11 | 1.49 | 1.24 | 1.28 | -0.01 | 0.02 | -0.14 | 1.301 | 0.515 | 68.85 | 6.7 |
| 13.3 | 1.33 | 1.93 | 1.77 | 0.09 | 0.05 | 0.02 | 1.07 | 1.12 | 1.18 | 0.04 | 0.00 | -0.07 | 1.358 | 0.413 | 55.73 | 5.3 |
| 13.4 | 1.33 | 1.79 | 1.78 | 0.07 | 0.03 | -0.01 | 0.99 | 1.11 | 1.17 | 0.02 | 0.00 | -0.09 | 1.342 | 0.407 | 55.31 | 5.1 |
| 13.5 | 1.45 | 1.85 | 1.69 | 0.08 | 0.07 | -0.03 | 1.06 | 1.28 | 1.40 | 0.08 | 0.00 | -0.08 | 1.368 | 0.455 | 62.32 | 5.9 |
| 13.6 | 1.41 | 1.73 | 1.54 | 0.13 | -0.06 | 0.11 | 1.26 | 1.24 | 1.33 | 0.05 | 0.02 | -0.15 | 1.337 | 0.477 | 65.77 | 6.1 |
| 13.7 | 1.18 | 1.67 | 1.51 | 0.11 | 0.05 | 0.09 | 1.09 | 1.45 | 1.55 | 0.22 | 0.10 | -0.01 | 1.312 | 0.519 | 72.13 | 6.6 |
| 13.8 | 1.37 | 1.69 | 1.44 | 0.01 | -0.03 | 0.09 | 1.04 | 1.30 | 1.39 | 0.25 | 0.04 | -0.16 | 1.313 | 0.473 | 66.13 | 5.8 |
| 13.9 | 1.24 | 1.62 | 1.44 | -0.07 | -0.01 | 0.05 | 1.15 | 1.54 | 1.36 | 0.16 | 0.05 | -0.12 | 1.304 | 0.518 | 72.96 | 6.5 |
| 14.0 | 1.37 | 1.42 | 1.42 | -0.09 | -0.08 | 0.18 | 0.91 | 1.65 | 1.49 | 0.10 | 0.01 | -0.32 | 1.294 | 0.522 | 74.12 | 6.7 |
| 14.1 | 1.48 | 1.14 | 1.18 | -0.09 | -0.09 | 0.50 | 1.03 | 1.33 | 1.40 | 0.07 | 0.01 | -0.11 | 1.235 | 0.507 | 72.52 | 6.8 |
| 14.2 | 1.37 | 1.18 | 1.13 | -0.11 | -0.12 | 0.23 | 1.12 | 1.44 | 1.36 | 0.16 | -0.04 | 0.16 | 1.228 | 0.532 | 76.50 | 6.5 |
| 14.3 | 1.45 | 1.14 | 1.01 | -0.17 | -0.05 | 0.20 | 1.14 | 1.12 | 1.29 | 0.02 | -0.11 | 0.03 | 1.201 | 0.492 | 71.26 | 5.8 |
| 14.4 | 1.22 | 1.21 | 1.16 | -0.13 | 0.05 | 0.21 | 1.30 | 1.10 | 1.40 | 0.08 | -0.05 | 0.11 | 1.212 | 0.523 | 76.30 | 6.2 |
| 14.5 | 1.37 | 1.40 | 1.18 | -0.14 | 0.03 | 0.16 | 1.11 | 1.12 | 1.28 | 0.10 | -0.11 | 0.21 | 1.240 | 0.472 | 69.43 | 5.4 |
| 14.6 | 1.32 | 1.23 | 1.05 | -0.16 | 0.16 | 0.01 | 1.12 | 1.08 | 1.11 | -0.08 | -0.09 | 0.08 | 1.190 | 0.464 | 68.62 | 5.1 |
| 14.7 | 1.16 | 1.33 | 1.11 | -0.12 | 0.07 | 0.10 | 1.22 | 1.20 | 1.18 | -0.06 | -0.02 | 0.08 | 1.204 | 0.498 | 74.22 | 5.8 |
| 14.8 | 1.32 | 1.37 | 1.19 | -0.13 | 0.10 | 0.07 | 1.17 | 1.21 | 1.14 | -0.12 | 0.00 | 0.11 | 1.233 | 0.475 | 71.30 | 5.4 |
| 14.9 | 1.24 | 1.41 | 1.15 | -0.02 | 0.05 | -0.06 | 1.14 | 1.16 | 1.14 | -0.05 | 0.05 | 0.10 | 1.220 | 0.470 | 71.03 | 5.3 |
| 15.0 | 1.17 | 1.37 | 1.09 | -0.02 | 0.08 | 0.01 | 1.08 | 1.24 | 0.96 | -0.13 | -0.04 | 0.01 | 1.191 | 0.459 | 69.78 | 5.0 |
| 15.1 | 1.12 | 1.27 | 1.12 | 0.03 | 0.12 | 0.07 | 1.23 | 1.18 | 1.03 | -0.03 | 0.04 | -0.01 | 1.185 | 0.484 | 74.13 | 5.4 |
| 15.2 | 1.08 | 1.30 | 1.17 | 0.03 | 0.02 | 0.07 | 1.03 | 1.16 | 0.99 | -0.02 | 0.06 | 0.05 | 1.177 | 0.451 | 69.43 | 4.8 |
| 15.3 | 1.18 | 1.30 | 1.29 | 0.04 | 0.02 | 0.06 | 0.96 | 1.09 | 0.97 | -0.03 | 0.02 | 0.04 | 1.197 | 0.420 | 65.06 | 4.3 |
| 15.4 | 1.19 | 1.44 | 1.26 | 0.00 | 0.02 | 0.08 | 0.91 | 1.18 | 1.02 | -0.01 | 0.00 | 0.13 | 1.216 | 0.425 | 66.39 | 4.5 |
| 15.5 | 1.17 | 1.17 | 1.19 | 0.03 | 0.03 | 0.05 | 0.97 | 1.24 | 1.08 | 0.03 | 0.04 | 0.11 | 1.180 | 0.465 | 73.07 | 5.0 |
| 15.6 | 1.23 | 1.24 | 1.28 | 0.00 | 0.07 | 0.05 | 0.86 | 1.12 | 1.04 | -0.02 | -0.02 | 0.07 | 1.194 | 0.420 | 66.46 | 4.3 |
| 15.7 | 1.30 | 1.33 | 1.31 | 0.05 | 0.10 | -0.01 | 0.87 | 1.17 | 1.22 | 0.04 | 0.06 | 0.11 | 1.228 | 0.442 | 70.25 | 4.8 |
| 15.8 | 1.37 | 1.20 | 1.10 | -0.01 | 0.05 | -0.01 | 0.86 | 1.15 | 1.05 | 0.02 | 0.10 | 0.08 | 1.187 | 0.430 | 68.90 | 4.5 |
| 15.9 | 1.41 | 1.20 | 1.22 | 0.00 | 0.06 | -0.05 | 0.94 | 1.07 | 1.05 | -0.02 | 0.06 | 0.09 | 1.208 | 0.423 | 68.17 | 4.5 |
| 16.0 | 1.50 | 1.32 | 1.31 | 0.07 | 0.06 | -0.03 | 1.06 | 1.10 | 1.09 | -0.03 | 0.11 | 0.02 | 1.251 | 0.433 | 70.19 | 4.8 |
| 16.1 | 1.41 | 1.35 | 1.31 | 0.01 | -0.03 | -0.04 | 1.18 | 1.04 | 1.10 | 0.05 | 0.17 | 0.09 | 1.246 | 0.444 | 72.42 | 4.9 |
| 16.2 | 1.33 | 1.37 | 1.26 | 0.00 | -0.07 | -0.06 | 1.14 | 1.10 | 1.09 | 0.08 | 0.09 | 0.06 | 1.233 | 0.449 | 73.79 | 5.0 |
| 16.5 | 1.22 | 1.43 | 1.25 | -0.02 | -0.01 | -0.01 | 1.14 | 1.29 | 1.11 | 0.13 | 0.03 | -0.02 | 1.236 | 0.477 | 79.74 | 5.4 |
| 17.0 | 1.14 | 0.98 | 0.98 | -0.02 | -0.04 | 0.02 | 1.30 | 1.33 | 1.30 | -0.02 | -0.14 | -0.06 | 1.163 | 0.563 | 97.03 | 6.9 |
| 17.5 | 1.15 | 1.13 | 1.13 | 0.08 | -0.01 | 0.13 | 1.08 | 1.07 | 1.05 | -0.06 | -0.02 | 0.06 | 1.161 | 0.460 | 81.51 | 4.9 |
| 18.0 | 1.25 | 1.07 | 1.18 | 0.02 | -0.04 | -0.01 | 1.20 | 1.11 | 1.06 | 0.18 | -0.04 | 0.09 | 1.181 | 0.476 | 86.89 | 5.2 |
| 18.5 | 0.99 | 1.06 | 0.97 | -0.05 | -0.01 | -0.06 | 1.26 | 1.02 | 1.01 | 0.05 | -0.06 | 0.00 | 1.117 | 0.491 | 92.13 | 5.4 |
| 19.0 | 1.12 | 1.15 | 1.16 | -0.02 | 0.07 | 0.02 | 1.20 | 1.04 | 1.03 | 0.04 | -0.11 | 0.02 | 1.166 | 0.468 | 90.11 | 5.1 |
| 19.5 | 1.06 | 1.28 | 1.17 | -0.06 | 0.04 | -0.02 | 1.16 | 1.25 | 1.30 | 0.04 | 0.01 | 0.07 | 1.198 | 0.516 | 101.90 | 6.0 |
| 20.0 | 0.98 | 1.00 | 0.91 | -0.04 | -0.02 | -0.03 | 1.22 | 1.23 | 1.25 | 0.02 | 0.01 | -0.01 | 1.124 | 0.549 | 111.32 | 6.6 |
| 20.5 | 0.82 | 0.99 | 0.83 | -0.08 | 0.04 | 0.01 | 1.14 | 1.20 | 1.18 | -0.01 | -0.02 | -0.02 | 1.082 | 0.542 | 112.55 | 6.6 |
| 21.0 | 0.91 | 0.94 | 0.84 | 0.01 | 0.00 | 0.00 | 1.04 | 1.24 | 1.07 | -0.02 | 0.04 | 0.04 | 1.079 | 0.518 | 110.26 | 6.0 |
| 21.5 | 0.81 | 0.77 | 0.80 | -0.03 | 0.10 | -0.03 | 1.08 | 1.15 | 1.09 | -0.03 | 0.04 | 0.01 | 1.038 | 0.532 | 115.94 | 6.5 |
| 22.0 | 0.77 | 0.66 | 0.70 | 0.00 | 0.01 | -0.02 | 1.07 | 1.16 | 1.09 | 0.00 | 0.06 | 0.03 | 1.006 | 0.550 | 122.63 | 7.0 |
| 22.5 | 0.68 | 0.61 | 0.63 | -0.07 | -0.01 | -0.02 | 1.11 | 1.10 | 1.09 | -0.03 | 0.04 | -0.05 | 0.977 | 0.561 | 127.99 | 7.5 |
| 23.0 | 0.60 | 0.52 | 0.60 | -0.01 | -0.02 | 0.01 | 0.96 | 1.01 | 0.98 | -0.08 | 0.05 | -0.04 | 0.924 | 0.531 | 123.87 | 7.2 |
| 23.5 | 0.55 | 0.50 | 0.52 | 0.00 | -0.01 | 0.03 | 0.91 | 0.91 | 0.92 | 0.01 | 0.05 | -0.02 | 0.888 | 0.514 | 122.42 | 7.2 |
| 24.0 | 0.50 | 0.49 | 0.52 | 0.01 | -0.01 | 0.03 | 0.85 | 0.77 | 0.88 | -0.02 | 0.01 | -0.01 | 0.860 | 0.486 | 118.12 | 6.9 |
| 24.5 | 0.54 | 0.43 | 0.45 | 0.01 | -0.01 | 0.00 | 0.79 | 0.80 | 0.78 | 0.01 | 0.05 | 0.04 | 0.836 | 0.474 | 117.65 | 7.0 |
| 25.0 | 0.51 | 0.44 | 0.42 | 0.01 | 0.00 | 0.00 | 0.82 | 0.71 | 0.70 | 0.00 | 0.01 | 0.00 | 0.816 | 0.456 | 115.62 | 7.0 |

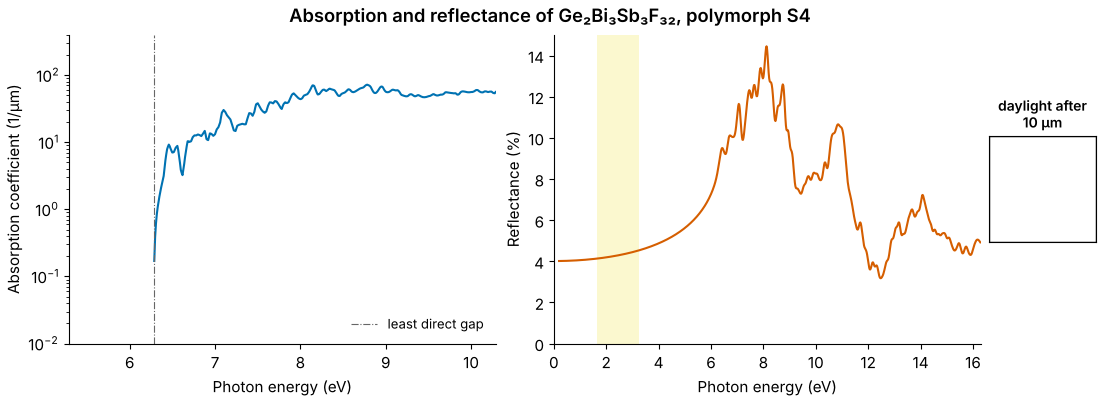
The absorption coefficient of the mean permittivity (left), and the reflectance face on as a mean over polarisations, smoothed by 0.05 eV (middle), moved up by 1.03 eV to HSE06's gap. Yellow marks the visible range. The square is the colour of daylight after 10 µm of the crystal, with no loss to reflection.

Daylight that has passed 10 µm of the crystal has the CIELAB coordinates L* 100, a* 0, b* 0, which is colourless. With no shift it has L* 100, a* 0, b* 0, which is colourless. Daylight and the eye are the CIE's standards, D65 and the observer of 1931.

These are the most prominent peaks of the mean ε₂ between bands below 16 eV, after smoothing by 0.1 eV. The shares are those of the transitions within 0.25 eV of each, by the shells on which they start and end.

| Energy (eV) | ε₂ | Largest shares |
| --- | --- | --- |
| 8.16 | 2.47 | F p → Bi p 37%, F p → F p 26% and F p → Sb s 12% |
| 10.76 | 1.92 | F p → Bi p 34%, F p → F p 28% and F p → Sb s 12% |
| 14.02 | 1.35 | F p → Sb p 32%, F p → F p 30% and F p → Bi p 9% |

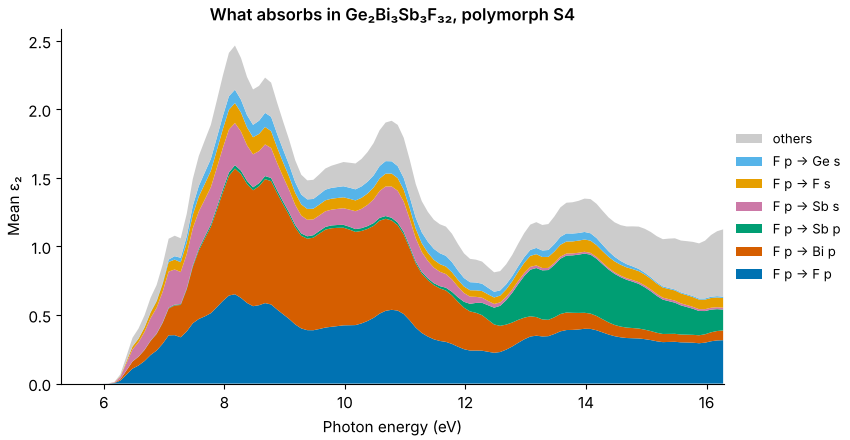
The mean ε₂, moved up by 1.03 eV to HSE06's gap, smoothed by 0.1 eV and split by the shells on which its transitions start and end. The shares are those at the coarser mesh's points, by the states' weights in the atoms' spheres.

#### Energy loss and films

A fast electron loses energy in proportion to −Im(1/ε), which peaks at a plasmon, where ε₁ passes through zero. A peak at which ε₁ stays far from zero comes from transitions between bands, and the main plasmon can lie above the range shown. Local fields, which are left out, move such peaks, and transitions above 30 eV count here only by their static part. The curve is highest near the end of its range, and isn't reliable there, since local fields can damp such a rise strongly and the calculated bands are running out.

A free-standing film of thickness d passes the share |(1 − r²) e^(iδ) / (1 − r² e^(2iδ))|² of the light, with r = (√ε − 1)/(√ε + 1) and δ = 2π √ε d/λ. The table gives it in %, for the mean permittivity.

| Wavelength (nm) | 50 nm | 200 nm | 1000 nm |
| --- | --- | --- | --- |
| 193 | 69.9 | 25.6 | 0.2 |
| 248 | 83.5 | 81.9 | 98.7 |
| 355 | 83.7 | 90.5 | 89.3 |
| 405 | 85.6 | 83.7 | 84.6 |
| 486 | 88.4 | 91.2 | 90.3 |
| 589 | 91.2 | 99.8 | 96.4 |
| 656 | 92.6 | 99.0 | 86.2 |
| 1064 | 96.8 | 85.5 | 95.6 |
| 1550 | 98.4 | 86.6 | 99.4 |
| 2500 | 99.4 | 92.4 | 94.2 |

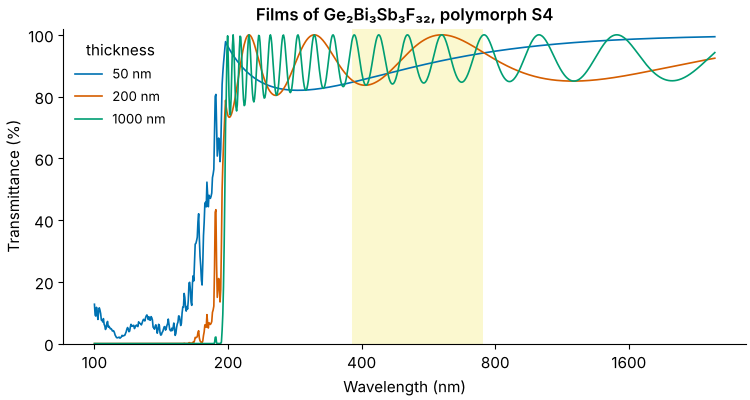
The transmittance of free-standing films of fine grains, with their interference fringes, moved up by 1.03 eV to HSE06's gap. Yellow marks the visible range.

#### Refractive index

Under the gap the principal indices are the roots of the tensor's eigenvalues, and the birefringence is the greatest less the least. The lattice's part, which lowers the index in the infrared, is left out.

| Wavelength (nm) | Least | Middle | Greatest | Mean | Birefringence |
| --- | --- | --- | --- | --- | --- |
| 248 | 1.613 | 1.618 | 1.632 | 1.621 | 0.019 |
| 355 | 1.538 | 1.547 | 1.559 | 1.548 | 0.020 |
| 405 | 1.526 | 1.535 | 1.546 | 1.536 | 0.020 |
| 486 | 1.514 | 1.524 | 1.534 | 1.524 | 0.020 |
| 589 | 1.507 | 1.516 | 1.526 | 1.516 | 0.020 |
| 656 | 1.503 | 1.513 | 1.523 | 1.513 | 0.020 |
| 1064 | 1.496 | 1.505 | 1.515 | 1.505 | 0.020 |
| 1550 | 1.493 | 1.503 | 1.513 | 1.503 | 0.019 |
| 2500 | 1.492 | 1.501 | 1.512 | 1.502 | 0.019 |
| 5000 | 1.491 | 1.501 | 1.511 | 1.501 | 0.019 |

The Abbe number is (n₅₈₉ − 1)/(n₄₈₆ − n₆₅₆) = 0.5163/0.01098 = 47. Infrared phonons and excitons, which are missing, would both lower it.

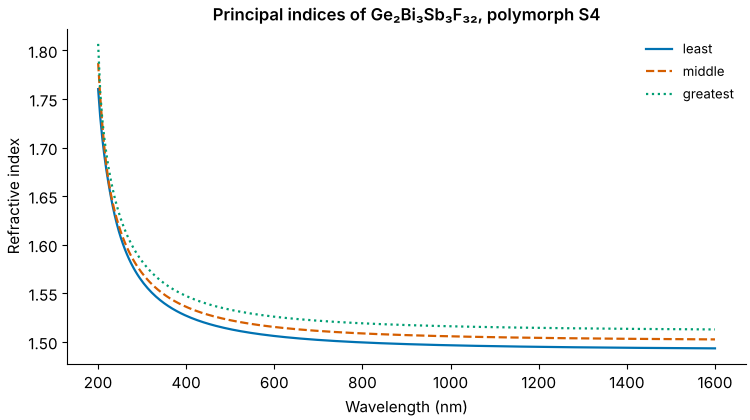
The three principal refractive indices where the crystal doesn't absorb by direct transitions, moved up by 1.03 eV to HSE06's gap. The lattice's part is left out.

Up to 4.72 eV the mean permittivity fits Sellmeier's form n² = 1.5329 + 0.7199 λ²/(λ² − 0.02097), with λ in µm, and misses by 1.9e-04 as a root mean square. From it come the group index, n − λ dn/dλ, and the dispersion of the group velocity, λ³/(2πc²) d²n/dλ². The lattice's part, which turns the dispersion negative in the infrared, is left out.

| Wavelength (nm) | Index | Group index | Dispersion (fs²/mm) |
| --- | --- | --- | --- |
| 355 | 1.548 | 1.659 | 261 |
| 405 | 1.536 | 1.614 | 200 |
| 486 | 1.524 | 1.575 | 146 |
| 589 | 1.516 | 1.549 | 110 |
| 656 | 1.513 | 1.539 | 95 |
| 1064 | 1.505 | 1.515 | 53 |
| 1550 | 1.503 | 1.507 | 35 |
| 2500 | 1.502 | 1.503 | 22 |

#### Excitons

The gap is indirect, so this is the exciton between the two band edges, and not the one that light makes directly. The band structure's run gave the edges' curvatures along x, y and z, as inverse masses in units of the free electron's: 0.315, 0.115, 0.283 for holes and 0.367, 0.924, 0.499 for electrons. Their means are 0.238 and 0.597, so the reduced mass is μ = 1/(0.238 + 0.597) = 1.199. With the electronic permittivity ε = 2.25, the hydrogen model binds an exciton by 13.606 eV × μ/ε² = 3214 meV, at a radius of 0.529 Å × ε/μ = 1.0 Å. That radius is under 8 Å, the least at which the model is trusted here, so the number only says that the exciton is tightly bound.

#### Error bars

Each value was found again from the coarser mesh's spectrum, and with the gap raised by its own error bar. Its error bar is the root of the sum of the two changes' squares. That covers the sampling of the Brillouin zone alone. The last column has each value with r²SCAN+rVV10's own gap, and so shows how much it hangs on the functional. Neither covers excitons, local fields or the lattice's motion.

|  | Finer mesh | Coarser mesh | Gap raised by its error bar | ± | With no shift |
| --- | --- | --- | --- | --- | --- |
| Mean electronic permittivity after the shift | 2.253 | 2.251 | 2.250 | 0.003 | 2.369 |
| Least principal permittivity | 2.224 | 2.223 | 2.221 | 0.003 | 2.338 |
| Greatest principal permittivity | 2.282 | 2.281 | 2.279 | 0.003 | 2.402 |
| Mean index at 589 nm | 1.5163 | 1.5156 | 1.5152 | 0.0013 | 1.5612 |
| Birefringence at 589 nm without local fields | 0.0199 | 0.0198 | 0.0198 | 0.0001 | 0.0214 |
| Abbe number | 47.0 | 47.1 | 47.4 | 0.4 | 35.0 |
| Energy at which absorption first reaches 1 per µm (eV) | 6.325 | 6.342 | 6.352 | 0.033 | 5.308 |
| Absorption 0.5 eV above the least direct gap (1/µm) | 12.79 | 10.97 | 12.82 | 1.82 | 10.66 |
| Absorption 1 eV above the least direct gap (1/µm) | 18.26 | 19.56 | 18.29 | 1.30 | 15.38 |
| Reflectance at 589 nm (%) | 4.21 | 4.20 | 4.20 | 0.02 | 4.80 |

The error bar of HSE06's gaps is the 0.0279 eV between its two meshes, and covers the mesh alone.

#### Limits

The shift rests on HSE06. Another hybrid can give another gap, which the error bars don't cover.

The exciton's radius is too small for the hydrogen model, so its binding is only a rough size.

Local fields differ between the axes, so they can change the birefringence by far more than its error bar here. A self-consistent response to a field includes them, and this spectrum doesn't.



Further known sources of error: the limited number of empty bands.

## Carrier masses of Ge2Bi3Sb3F32 (S4)

The bands are VASP's, in r²SCAN, with a Hubbard U where the polymorph has one.

The values are those of state S4, which stands for the polymorph.

### The bands

The cell, in Å, is the one relaxed in r²SCAN+rVV10, with 40 atoms. Tensors below are in its Cartesian frame, directions in square brackets are the nearest short multiples of its vectors, within 8°, and k-points are fractions of its reciprocal vectors.

```
    8.0932    -0.2036    -0.0217
    1.4299     8.4458     0.0836
    3.7043     0.6819     8.4722
```

The density was found in r²SCAN without spin–orbit coupling, in VASP, with plane waves to 500 eV on a 4×3×3 mesh. rVV10, which serves the forces, is left out.

VASP printed these iterations, with the energy, its change and the residuals:

```
       N       E                     dE             d eps       ncg     rms          rms(c)
DAV:   1    -0.480487585823E+03   -0.48049E+03   -0.61103E+00 13260   0.299E+01    0.249E+00
DAV:   2    -0.480533374076E+03   -0.45788E-01   -0.12573E+00 15897   0.128E+01    0.221E+00
DAV:   3    -0.480540959991E+03   -0.75859E-02   -0.16873E-01 15915   0.421E+00    0.173E+00
DAV:   4    -0.480541174597E+03   -0.21461E-03   -0.45493E-02 15402   0.330E+00    0.613E-01
DAV:   5    -0.480541889157E+03   -0.71456E-03   -0.13991E-02 14907   0.176E+00    0.227E-01
DAV:   6    -0.480542478274E+03   -0.58912E-03   -0.66178E-03 14106   0.653E-01    0.217E-01
DAV:   7    -0.480542548574E+03   -0.70301E-04   -0.11420E-03  9399   0.245E-01    0.165E-01
DAV:   8    -0.480542654255E+03   -0.10568E-03   -0.21206E-04  6699   0.264E-01    0.608E-02
DAV:   9    -0.480542625702E+03    0.28553E-04   -0.13917E-04  6285   0.265E-01    0.338E-02
DAV:  10    -0.480542636785E+03   -0.11083E-04   -0.36280E-05  5727   0.119E-01    0.238E-02
DAV:  11    -0.480542643322E+03   -0.65368E-05   -0.25419E-05  5700   0.894E-02
   1 F= -.48054264E+03 E0= -.48054264E+03  d E =-.133829-118
```

Transport needs the bands' slopes within a few kT of each edge, which a uniform mesh smooths over where a valley is narrow. So the levels were found on a 6×6×6 mesh. No band bends sharply enough near an edge to need a finer spacing there. The mesh has 112 distinct k-points. 24 valence and 4 conduction bands come within 1.2 eV of the edges, and BoltzTraP2 fitted each by a Fourier series that reaches 94 Å in real space. The density, the levels and the fit took 1822 s on 60 CPUs (Intel Xeon).

These are the levels in eV that VASP returned at those k-points, beginning with the nearest to either edge. V1 is the highest valence level and C1 the lowest conduction level.

| k | V3 | V2 | V1 | C1 | C2 | C3 |
| --- | --- | --- | --- | --- | --- | --- |
| (0, 0, 0) | −2.2821 | −2.2115 | −2.0273 | 3.3895 | 3.6837 | 3.9768 |
| (0, 0.5, 0) | −2.2939 | −2.1659 | −2.0513 | 3.1980 | 3.7192 | 4.0626 |
| (0, 0.167, 0) | −2.2857 | −2.1997 | −2.0334 | 3.3287 | 3.6827 | 4.0562 |
| (0, 0.5, 0.167) | −2.2901 | −2.1609 | −2.0586 | 3.2038 | 3.6839 | 4.0743 |
| (0.167, 0.5, 0.167) | −2.3123 | −2.1655 | −2.0635 | 3.2069 | 3.6680 | 4.0116 |
| (0.167, −0.333, 0) | −2.2987 | −2.1824 | −2.0525 | 3.2089 | 3.6952 | 4.0410 |
| (0, 0, 0.167) | −2.2858 | −2.2078 | −2.0432 | 3.3799 | 3.6949 | 3.9589 |
| (0.167, −0.333, 0.167) | −2.3163 | −2.1737 | −2.0539 | 3.2134 | 3.6427 | 4.0467 |
| (0, 0.333, 0) | −2.2916 | −2.1771 | −2.0452 | 3.2359 | 3.7006 | 4.0983 |
| (0.167, 0, 0.167) | −2.3139 | −2.2063 | −2.0452 | 3.3991 | 3.6421 | 3.8494 |
| (0.167, −0.167, 0.167) | −2.3180 | −2.1934 | −2.0452 | 3.3060 | 3.6036 | 3.9957 |
| (0, 0.167, −0.167) | −2.2922 | −2.1944 | −2.0467 | 3.3674 | 3.6053 | 4.0059 |
| (0.167, −0.167, 0) | −2.2937 | −2.1952 | −2.0471 | 3.2753 | 3.6910 | 4.0480 |
| (0, 0.167, 0.167) | −2.2830 | −2.1972 | −2.0473 | 3.3023 | 3.7457 | 4.0337 |
| (0.167, 0, 0) | −2.2907 | −2.2008 | −2.0496 | 3.3767 | 3.6793 | 3.9203 |
| (0.167, 0.5, 0) | −2.3015 | −2.1734 | −2.0613 | 3.2207 | 3.6453 | 4.0703 |
| (0.167, 0.5, 0.333) | −2.3092 | −2.1525 | −2.0782 | 3.2209 | 3.6279 | 3.9707 |
| (0.167, 0.167, 0.167) | −2.3098 | −2.1989 | −2.0539 | 3.3639 | 3.6804 | 3.8900 |
| (0, 0.333, −0.167) | −2.2938 | −2.1711 | −2.0544 | 3.2590 | 3.6225 | 4.1068 |
| (0, 0.333, 0.167) | −2.2855 | −2.1740 | −2.0547 | 3.2277 | 3.7407 | 4.0280 |
| (0.333, −0.333, 0.167) | −2.3424 | −2.1862 | −2.0714 | 3.2256 | 3.5994 | 3.9679 |
| (0.167, −0.333, −0.167) | −2.2849 | −2.1773 | −2.0677 | 3.2283 | 3.6788 | 4.0314 |
| (0.333, −0.333, 0.333) | −2.3550 | −2.1747 | −2.0785 | 3.2291 | 3.5665 | 3.9702 |
| (0.167, 0.167, 0) | −2.2936 | −2.1917 | −2.0591 | 3.3954 | 3.6500 | 3.8890 |
| (0.167, 0.333, 0.167) | −2.3099 | −2.1781 | −2.0632 | 3.2740 | 3.6595 | 4.0086 |
| (0.167, −0.167, 0.333) | −2.3231 | −2.1837 | −2.0647 | 3.3525 | 3.5349 | 3.9338 |
| (0, 0.5, 0.333) | −2.2841 | −2.1494 | −2.0788 | 3.2349 | 3.5920 | 4.0928 |
| (0.167, 0.333, 0) | −2.2996 | −2.1773 | −2.0656 | 3.3029 | 3.6159 | 4.0274 |
| (0.167, 0, 0.333) | −2.3247 | −2.2021 | −2.0660 | 3.3925 | 3.6540 | 3.7976 |
| (0.333, −0.167, 0.167) | −2.3413 | −2.1953 | −2.0694 | 3.2812 | 3.5813 | 3.9555 |
| (0.167, −0.333, 0.333) | −2.3149 | −2.1593 | −2.0704 | 3.2460 | 3.5644 | 4.0460 |
| (0.333, 0.5, 0.333) | −2.3531 | −2.1707 | −2.0832 | 3.2406 | 3.5761 | 3.9527 |
| (0.167, −0.167, −0.167) | −2.2828 | −2.1869 | −2.0712 | 3.2754 | 3.7419 | 3.9995 |
| (0.167, 0.167, 0.333) | −2.3173 | −2.1980 | −2.0713 | 3.3441 | 3.6934 | 3.8567 |
| (0.167, 0.5, −0.167) | −2.2883 | −2.1685 | −2.0733 | 3.2424 | 3.6035 | 4.0636 |
| (0.333, 0, 0.167) | −2.3377 | −2.1951 | −2.0746 | 3.3972 | 3.5704 | 3.8284 |
| (0.333, −0.167, 0.333) | −2.3645 | −2.1896 | −2.0747 | 3.3125 | 3.5210 | 3.8993 |
| (0.333, −0.333, 0) | −2.3160 | −2.1855 | −2.0754 | 3.2504 | 3.6147 | 3.9667 |
| (0.333, 0, 0.333) | −2.3715 | −2.2005 | −2.0761 | 3.4169 | 3.5555 | 3.7273 |
| (0.167, 0.333, 0.333) | −2.3100 | −2.1732 | −2.0767 | 3.2724 | 3.6699 | 3.9020 |
| (0, 0.333, 0.333) | −2.2819 | −2.1636 | −2.0789 | 3.2551 | 3.6616 | 4.0015 |
| (0, 0.333, −0.333) | −2.2883 | −2.1585 | −2.0790 | 3.2936 | 3.5502 | 4.0634 |
| (0.333, −0.167, 0) | −2.3122 | −2.1875 | −2.0793 | 3.2796 | 3.6476 | 3.9774 |
| (0.333, 0.5, 0.167) | −2.3412 | −2.1757 | −2.0794 | 3.2595 | 3.5635 | 3.9892 |
| (0.167, 0, −0.167) | −2.2828 | −2.1897 | −2.0800 | 3.3543 | 3.7195 | 3.9382 |
| (0.333, 0.167, 0.333) | −2.3680 | −2.1965 | −2.0804 | 3.3857 | 3.6014 | 3.7621 |
| (0, 0.167, 0.333) | −2.2834 | −2.1867 | −2.0806 | 3.3104 | 3.7355 | 3.9528 |
| (0, 0.167, −0.333) | −2.2912 | −2.1814 | −2.0806 | 3.3807 | 3.5797 | 3.9524 |
| (0, 0, 0.333) | −2.2880 | −2.1956 | −2.0817 | 3.3639 | 3.7172 | 3.9220 |
| (0.333, 0.5, 0) | −2.3188 | −2.1762 | −2.0827 | 3.2910 | 3.5564 | 3.9495 |
| (0.333, 0.333, 0.333) | −2.3594 | −2.1818 | −2.0837 | 3.3101 | 3.5662 | 3.9137 |
| (0.333, 0.167, 0.167) | −2.3371 | −2.1840 | −2.0839 | 3.4139 | 3.6550 | 3.7174 |
| (0.167, 0.333, −0.167) | −2.2896 | −2.1690 | −2.0840 | 3.3258 | 3.5803 | 3.9569 |
| (0.333, 0.333, 0.167) | −2.3396 | −2.1736 | −2.0867 | 3.3439 | 3.5633 | 3.9065 |
| (0.167, 0.167, −0.167) | −2.2864 | −2.1805 | −2.0872 | 3.4006 | 3.6327 | 3.8641 |
| (0.5, 0, 0.5) | −2.3916 | −2.1994 | −2.0887 | 3.4183 | 3.5381 | 3.6693 |
| (0.5, 0.167, 0.5) | −2.3880 | −2.1932 | −2.0890 | 3.3581 | 3.5167 | 3.7956 |
| (0.5, 0.333, 0.5) | −2.3833 | −2.1816 | −2.0892 | 3.2893 | 3.5292 | 3.9047 |
| (0.5, 0.333, −0.333) | −2.3697 | −2.1858 | −2.0894 | 3.2809 | 3.5468 | 3.8700 |
| (0.5, 0.5, 0.5) | −2.3820 | −2.1763 | −2.0894 | 3.2738 | 3.5240 | 3.9373 |
| (0.167, −0.333, −0.333) | −2.2880 | −2.1605 | −2.0896 | 3.2789 | 3.5698 | 4.0306 |
| (0.5, 0.167, −0.333) | −2.3710 | −2.1968 | −2.0899 | 3.3242 | 3.5403 | 3.8348 |
| (0.333, −0.167, 0.5) | −2.3486 | −2.1794 | −2.0901 | 3.3684 | 3.4937 | 3.8441 |
| (0.333, 0, 0.5) | −2.3552 | −2.1966 | −2.0907 | 3.3960 | 3.6084 | 3.6920 |
| (0.333, 0, 0) | −2.3104 | −2.1796 | −2.0911 | 3.3628 | 3.6238 | 3.9323 |
| (0.333, −0.333, −0.167) | −2.3111 | −2.1693 | −2.0912 | 3.2914 | 3.5887 | 3.9279 |
| (0.167, −0.333, 0.5) | −2.3013 | −2.1505 | −2.0917 | 3.3013 | 3.5022 | 4.0344 |
| (0.333, 0.167, 0.5) | −2.3567 | −2.1974 | −2.0918 | 3.3619 | 3.5908 | 3.7795 |
| (0.333, 0.333, 0.5) | −2.3506 | −2.1817 | −2.0922 | 3.3126 | 3.5665 | 3.8339 |
| (0.5, 0, 0.333) | −2.3686 | −2.1959 | −2.0923 | 3.4052 | 3.5436 | 3.7295 |
| (0.5, 0.5, 0.333) | −2.3682 | −2.1733 | −2.0924 | 3.2979 | 3.5137 | 3.9119 |
| (0.5, 0.333, −0.167) | −2.3396 | −2.1830 | −2.0927 | 3.3125 | 3.5521 | 3.8578 |
| (0.333, −0.333, 0.5) | −2.3433 | −2.1618 | −2.0928 | 3.2836 | 3.5106 | 3.9580 |
| (0.167, −0.167, 0.5) | −2.3059 | −2.1731 | −2.0929 | 3.3620 | 3.5550 | 3.9069 |
| (0.333, 0.5, 0.5) | −2.3440 | −2.1632 | −2.0936 | 3.2713 | 3.5448 | 3.8982 |
| (0, 0.5, 0.5) | −2.2814 | −2.1406 | −2.0938 | 3.2676 | 3.5292 | 4.0973 |
| (0.167, 0.5, −0.333) | −2.2879 | −2.1512 | −2.0943 | 3.2780 | 3.5376 | 4.0143 |
| (0.333, 0.5, −0.167) | −2.3119 | −2.1668 | −2.0944 | 3.3138 | 3.5478 | 3.8830 |
| (0.5, 0.5, 0) | −2.3291 | −2.1709 | −2.0945 | 3.3441 | 3.5467 | 3.8200 |
| (0.5, 0.5, 0.167) | −2.3418 | −2.1703 | −2.0953 | 3.3372 | 3.5166 | 3.8605 |
| (0.5, 0.167, 0.333) | −2.3667 | −2.1826 | −2.0956 | 3.4000 | 3.5486 | 3.7433 |
| (0.5, 0.333, 0.333) | −2.3672 | −2.1708 | −2.0963 | 3.3410 | 3.5134 | 3.8795 |
| (0, 0.333, 0.5) | −2.2827 | −2.1514 | −2.0968 | 3.3026 | 3.5498 | 4.0217 |
| (0.5, 0.167, −0.167) | −2.3355 | −2.1886 | −2.0968 | 3.3258 | 3.5773 | 3.8757 |
| (0.333, 0.333, 0) | −2.3173 | −2.1657 | −2.0977 | 3.3686 | 3.5796 | 3.8308 |
| (0.167, 0.5, 0.5) | −2.2982 | −2.1420 | −2.0983 | 3.2702 | 3.5406 | 3.9789 |
| (0.167, −0.167, −0.333) | −2.2884 | −2.1740 | −2.0984 | 3.3127 | 3.6749 | 3.9253 |
| (0.167, 0, 0.5) | −2.3067 | −2.1899 | −2.0988 | 3.3686 | 3.7057 | 3.7949 |
| (0.5, 0.333, 0) | −2.3273 | −2.1698 | −2.0993 | 3.3439 | 3.5792 | 3.8236 |
| (0.333, −0.167, −0.167) | −2.3087 | −2.1723 | −2.0995 | 3.3083 | 3.6703 | 3.8887 |
| (0.167, 0.333, 0.5) | −2.2990 | −2.1613 | −2.1011 | 3.3093 | 3.6064 | 3.8553 |
| (0.167, 0.167, 0.5) | −2.3030 | −2.1856 | −2.1018 | 3.3525 | 3.6887 | 3.8063 |
| (0.333, 0.167, 0) | −2.3128 | −2.1667 | −2.1027 | 3.4105 | 3.6602 | 3.7549 |
| (0.5, 0, 0.167) | −2.3337 | −2.1813 | −2.1028 | 3.3759 | 3.5728 | 3.8633 |
| (0.333, −0.333, −0.333) | −2.3245 | −2.1558 | −2.1029 | 3.3322 | 3.5024 | 3.9253 |
| (0.333, 0.5, −0.333) | −2.3249 | −2.1575 | −2.1031 | 3.3207 | 3.5128 | 3.8715 |
| (0, 0.167, 0.5) | −2.2854 | −2.1723 | −2.1043 | 3.3480 | 3.6444 | 3.9279 |
| (0.5, 0.333, 0.167) | −2.3407 | −2.1606 | −2.1045 | 3.3653 | 3.5531 | 3.8200 |
| (0.333, −0.167, −0.333) | −2.3243 | −2.1702 | −2.1049 | 3.3576 | 3.5794 | 3.8249 |
| (0.333, 0.333, −0.333) | −2.3253 | −2.1736 | −2.1056 | 3.3461 | 3.5594 | 3.7837 |
| (0.333, 0.333, −0.167) | −2.3103 | −2.1658 | −2.1079 | 3.3662 | 3.5797 | 3.7817 |
| (0.5, 0.167, 0.167) | −2.3368 | −2.1661 | −2.1079 | 3.3863 | 3.6181 | 3.7658 |
| (0.5, 0.167, 0) | −2.3233 | −2.1680 | −2.1080 | 3.3496 | 3.6142 | 3.8712 |
| (0, 0, 0.5) | −2.2866 | −2.1828 | −2.1087 | 3.3572 | 3.7296 | 3.9021 |
| (0.167, 0.333, −0.333) | −2.2886 | −2.1549 | −2.1087 | 3.3373 | 3.5599 | 3.8857 |
| (0.333, 0, −0.333) | −2.3241 | −2.1860 | −2.1088 | 3.3681 | 3.6442 | 3.7724 |
| (0.333, 0.167, −0.333) | −2.3249 | −2.1875 | −2.1093 | 3.3638 | 3.6099 | 3.7785 |
| (0.167, 0, −0.333) | −2.2883 | −2.1802 | −2.1115 | 3.3521 | 3.7301 | 3.8669 |
| (0.5, 0, 0) | −2.3211 | −2.1676 | −2.1118 | 3.3610 | 3.5934 | 3.9562 |
| (0.333, 0, −0.167) | −2.3066 | −2.1718 | −2.1127 | 3.3523 | 3.6524 | 3.9024 |
| (0.167, 0.167, −0.333) | −2.2886 | −2.1707 | −2.1167 | 3.3782 | 3.6519 | 3.8211 |
| (0.333, 0.167, −0.167) | −2.3075 | −2.1674 | −2.1184 | 3.3850 | 3.6337 | 3.7905 |

BoltzTraP2 returned −2.0273 eV for the valence band's top and 3.1975 eV for the conduction band's bottom. Their difference is a gap of 5.225 eV, against 5.237 eV in the run that relaxed the cell, which had rVV10 and other settings. A semilocal gap is too narrow, and a hybrid functional widens it by mixing in exact exchange. In separate runs in our DFT code, the dielectric-dependent hybrid of r²SCAN made this state's gap 3.758 eV wider than r²SCAN did, so for transport the two sides were moved that much further apart. That matters only for carriers that heat excites across it, and leaves the masses as they are.

A series can swing between its points, so 40 further k-points beside the edges were calculated and kept out of the fit:

| k | V1 calculated | V1 fitted | C1 calculated | C1 fitted |
| --- | --- | --- | --- | --- |
| (0.005, −0.012, −0.007) | −2.0274 | −2.0274 | 3.3886 | 3.3887 |
| (−0.026, −0.009, 0.019) | −2.0286 | −2.0286 | 3.3894 | 3.3890 |
| (−0.016, 0.032, −0.047) | −2.0283 | −2.0284 | 3.3888 | 3.3877 |
| (−0.068, 0.059, 0.038) | −2.0339 | −2.0341 | 3.3578 | 3.3593 |
| (0.005, −0.012, 0.159) | −2.0413 | −2.0414 | 3.3848 | 3.3841 |
| (−0.026, −0.009, 0.185) | −2.0508 | −2.0507 | 3.3766 | 3.3768 |
| (−0.016, 0.032, 0.12) | −2.0374 | −2.0375 | 3.3703 | 3.3714 |
| (−0.068, 0.059, 0.205) | −2.0627 | −2.0626 | 3.3375 | 3.3382 |
| (0.005, 0.155, −0.007) | −2.0328 | −2.0328 | 3.3393 | 3.3391 |
| (−0.026, 0.158, 0.019) | −2.0331 | −2.0331 | 3.3192 | 3.3194 |
| (−0.016, 0.199, −0.047) | −2.0357 | −2.0357 | 3.3131 | 3.3140 |
| (−0.068, 0.226, 0.038) | −2.0401 | −2.0401 | 3.2624 | 3.2620 |
| (0.005, 0.322, −0.007) | −2.0447 | −2.0446 | 3.2436 | 3.2438 |
| (−0.026, 0.325, 0.019) | −2.0444 | −2.0443 | 3.2301 | 3.2301 |
| (−0.016, 0.365, −0.047) | −2.0471 | −2.0472 | 3.2232 | 3.2227 |
| (−0.068, 0.392, 0.038) | −2.0500 | −2.0498 | 3.2032 | 3.2037 |
| (0.005, 0.488, −0.007) | −2.0513 | −2.0513 | 3.1984 | 3.1984 |
| (−0.026, 0.491, 0.019) | −2.0517 | −2.0516 | 3.1984 | 3.1984 |
| (−0.016, −0.468, −0.047) | −2.0518 | −2.0518 | 3.1996 | 3.1997 |
| (−0.068, −0.441, 0.038) | −2.0544 | −2.0543 | 3.2173 | 3.2164 |
| (0.005, 0.488, 0.159) | −2.0579 | −2.0579 | 3.2021 | 3.2023 |
| (−0.026, 0.491, 0.185) | −2.0614 | −2.0613 | 3.2082 | 3.2082 |
| (−0.016, −0.468, 0.12) | −2.0554 | −2.0554 | 3.2062 | 3.2057 |
| (−0.068, −0.441, 0.205) | −2.0677 | −2.0676 | 3.2363 | 3.2361 |
| (0.171, −0.012, 0.159) | −2.0451 | −2.0451 | 3.3959 | 3.3958 |
| (0.14, −0.009, 0.185) | −2.0437 | −2.0437 | 3.3975 | 3.3966 |
| (0.15, 0.032, 0.12) | −2.0422 | −2.0423 | 3.3998 | 3.3994 |
| (0.099, 0.059, 0.205) | −2.0459 | −2.0459 | 3.3783 | 3.3802 |
| (0.171, 0.488, 0.159) | −2.0640 | −2.0639 | 3.2109 | 3.2109 |
| (0.14, 0.491, 0.185) | −2.0631 | −2.0631 | 3.2052 | 3.2050 |
| (0.15, −0.468, 0.12) | −2.0589 | −2.0589 | 3.2010 | 3.2010 |
| (0.099, −0.441, 0.205) | −2.0603 | −2.0603 | 3.2029 | 3.2016 |
| (0.171, −0.345, −0.007) | −2.0540 | −2.0539 | 3.2076 | 3.2077 |
| (0.14, −0.342, 0.019) | −2.0498 | −2.0498 | 3.2075 | 3.2076 |
| (0.15, −0.302, −0.047) | −2.0521 | −2.0522 | 3.2177 | 3.2173 |
| (0.099, −0.274, 0.038) | −2.0421 | −2.0421 | 3.2380 | 3.2378 |
| (0.171, −0.345, 0.159) | −2.0547 | −2.0547 | 3.2088 | 3.2087 |
| (0.14, −0.342, 0.185) | −2.0541 | −2.0542 | 3.2170 | 3.2169 |
| (0.15, −0.302, 0.12) | −2.0484 | −2.0484 | 3.2230 | 3.2230 |
| (0.099, −0.274, 0.205) | −2.0503 | −2.0505 | 3.2652 | 3.2681 |

Over all the bands, weighted by how near each level is to its edge, the root mean square miss is 0.4 meV. The series overshoots the calculated edges by 1 meV at most.

### Valleys and band edges

A valley is a minimum of a band's distance from the gap. Minima with a barrier of under 15 meV between them count as one valley, which is placed at a point of symmetry if it holds one, and its depth is that of its lowest point. These lie within 0.3 eV of their edge. Copies are those that symmetry makes, less any that are joined in that way, and more copies or bands hold more carriers at the same energy.

| Carriers | k | Depth (eV) | Copies | Bands |
| --- | --- | --- | --- | --- |
| holes | (0, 0, 0) | 0.000 | 1 | 1 |
| holes | (0, 0.5, 0.5) | 0.113 | 1 | 1 |
| holes | (0, 0.5, 0.5) | 0.251 | 1 | 1 |
| electrons | (0, 0.5, 0) | 0.000 | 1 | 1 |
| electrons | (0.333, −0.208, 0.5) | 0.287 | 2 | 1 |

The highest valence band is 0.09 eV wide among the calculated points, and the lowest conduction band 0.22 eV.

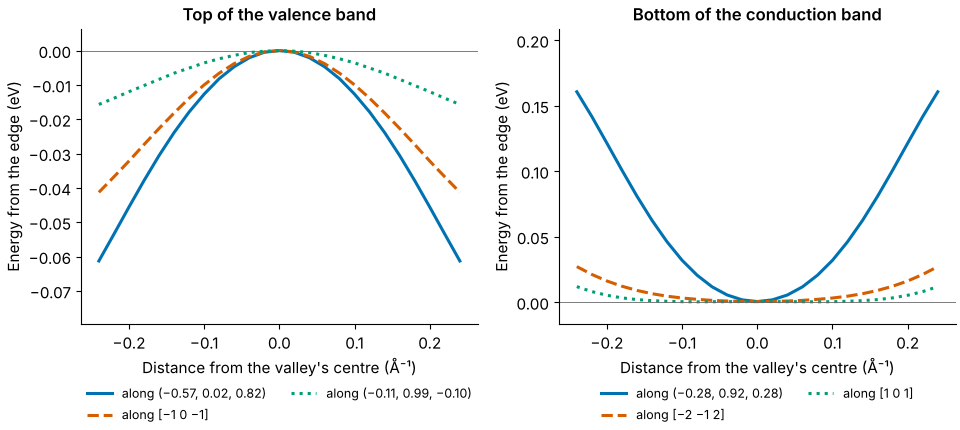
The interpolated bands of Ge2Bi3Sb3F32 (S4) near each edge, in r²SCAN, along the three principal axes of that side's conductivity. Thick lines are the band at the edge, and thin ones any of the next three that come into view. The two panels have their own scales.

The band at the holes' edge, in eV from that edge, through k = (0, 0, 0):

| Distance (Å⁻¹) | Along (−0.57, 0.02, 0.82) | Along [−1 0 −1] | Along (−0.11, 0.99, −0.10) |
| --- | --- | --- | --- |
| −0.24 | −0.0613 | −0.0413 | −0.0157 |
| −0.22 | −0.0535 | −0.0368 | −0.0139 |
| −0.20 | −0.0456 | −0.0322 | −0.0120 |
| −0.18 | −0.0379 | −0.0274 | −0.0102 |
| −0.16 | −0.0306 | −0.0227 | −0.0084 |
| −0.14 | −0.0239 | −0.0182 | −0.0066 |
| −0.12 | −0.0179 | −0.0139 | −0.0051 |
| −0.10 | −0.0127 | −0.0100 | −0.0036 |
| −0.08 | −0.0082 | −0.0066 | −0.0024 |
| −0.06 | −0.0047 | −0.0038 | −0.0014 |
| −0.04 | −0.0021 | −0.0017 | −0.0006 |
| −0.02 | −0.0005 | −0.0004 | −0.0002 |
| 0.00 | 0.0000 | 0.0000 | 0.0000 |
| 0.02 | −0.0005 | −0.0004 | −0.0002 |
| 0.04 | −0.0021 | −0.0017 | −0.0006 |
| 0.06 | −0.0047 | −0.0038 | −0.0014 |
| 0.08 | −0.0082 | −0.0066 | −0.0024 |
| 0.10 | −0.0127 | −0.0100 | −0.0036 |
| 0.12 | −0.0179 | −0.0139 | −0.0051 |
| 0.14 | −0.0239 | −0.0182 | −0.0066 |
| 0.16 | −0.0306 | −0.0227 | −0.0084 |
| 0.18 | −0.0379 | −0.0274 | −0.0102 |
| 0.20 | −0.0456 | −0.0322 | −0.0120 |
| 0.22 | −0.0535 | −0.0368 | −0.0139 |
| 0.24 | −0.0613 | −0.0413 | −0.0157 |

Its rise is its mean move away from the gap at ±0.04 Å⁻¹, and a parabola has m/mₑ = 3.81 eV Å² × k² over that rise. These masses are the fitted series' at this one point, and the next section's average over all the warm carriers.

| Along | Rise (meV) | Mass (mₑ) |
| --- | --- | --- |
| (−0.57, 0.02, 0.82) | 2.10 | 2.9 |
| [−1 0 −1] | 1.70 | 3.6 |
| (−0.11, 0.99, −0.10) | 0.60 | 10 |

The band at the electrons' edge, in eV from that edge, through k = (0, 0.5, 0):

| Distance (Å⁻¹) | Along (−0.28, 0.92, 0.28) | Along [−2 −1 2] | Along [1 0 1] |
| --- | --- | --- | --- |
| −0.24 | 0.1606 | 0.0272 | 0.0119 |
| −0.22 | 0.1417 | 0.0212 | 0.0081 |
| −0.20 | 0.1214 | 0.0162 | 0.0053 |
| −0.18 | 0.1008 | 0.0122 | 0.0033 |
| −0.16 | 0.0809 | 0.0090 | 0.0020 |
| −0.14 | 0.0625 | 0.0065 | 0.0012 |
| −0.12 | 0.0461 | 0.0046 | 0.0007 |
| −0.10 | 0.0320 | 0.0032 | 0.0004 |
| −0.08 | 0.0206 | 0.0022 | 0.0003 |
| −0.06 | 0.0117 | 0.0014 | 0.0004 |
| −0.04 | 0.0055 | 0.0009 | 0.0004 |
| −0.02 | 0.0018 | 0.0006 | 0.0005 |
| 0.00 | 0.0005 | 0.0005 | 0.0005 |
| 0.02 | 0.0018 | 0.0006 | 0.0005 |
| 0.04 | 0.0055 | 0.0009 | 0.0004 |
| 0.06 | 0.0117 | 0.0014 | 0.0004 |
| 0.08 | 0.0206 | 0.0022 | 0.0003 |
| 0.10 | 0.0320 | 0.0032 | 0.0004 |
| 0.12 | 0.0461 | 0.0046 | 0.0007 |
| 0.14 | 0.0625 | 0.0065 | 0.0012 |
| 0.16 | 0.0809 | 0.0090 | 0.0020 |
| 0.18 | 0.1008 | 0.0122 | 0.0033 |
| 0.20 | 0.1214 | 0.0162 | 0.0053 |
| 0.22 | 0.1417 | 0.0212 | 0.0081 |
| 0.24 | 0.1606 | 0.0272 | 0.0119 |

Its rises and masses are found in the same way. A rise that is smaller than the fit's miss gives only a rough mass.

| Along | Rise (meV) | Mass (mₑ) |
| --- | --- | --- |
| (−0.28, 0.92, 0.28) | 5.00 | 1.2 |
| [−2 −1 2] | 0.40 | 15 |
| [1 0 1] | −0.10 | flat |

### Effective masses

The mass that counts for conduction averages over every valley and band that the carriers occupy. With one time τ between collisions, σ = ne²τ/m, so the calculated σ/τ and n give the tensor 1/m without any knowledge of τ.

For holes at 300 K, BoltzTraP2 returned these densities and conductivities, with σ/τ in 10¹⁶ S/(m s):

| Fermi level into the band (eV) | Holes per cm³ | xx | xy | xz | yy | yz | zz |
| --- | --- | --- | --- | --- | --- | --- | --- |
| −0.280 | 1.10×10¹⁶ | 0.0025 | 0.0002 | −0.0007 | 0.0005 | 0.0002 | 0.0030 |
| −0.260 | 2.39×10¹⁶ | 0.0055 | 0.0004 | −0.0014 | 0.0010 | 0.0004 | 0.0066 |
| −0.240 | 5.18×10¹⁶ | 0.0119 | 0.0008 | −0.0031 | 0.0022 | 0.0009 | 0.0143 |
| −0.220 | 1.12×10¹⁷ | 0.0258 | 0.0017 | −0.0068 | 0.0048 | 0.0020 | 0.0309 |
| −0.200 | 2.44×10¹⁷ | 0.0560 | 0.0036 | −0.0147 | 0.0104 | 0.0042 | 0.0670 |
| −0.180 | 5.28×10¹⁷ | 0.1213 | 0.0079 | −0.0318 | 0.0226 | 0.0092 | 0.1451 |
| −0.160 | 1.14×10¹⁸ | 0.2628 | 0.0170 | −0.0690 | 0.0489 | 0.0200 | 0.3144 |
| −0.140 | 2.48×10¹⁸ | 0.5689 | 0.0368 | −0.1494 | 0.1058 | 0.0432 | 0.6806 |
| −0.120 | 5.36×10¹⁸ | 1.2295 | 0.0794 | −0.3230 | 0.2287 | 0.0933 | 1.4715 |
| −0.100 | 1.16×10¹⁹ | 2.6481 | 0.1705 | −0.6970 | 0.4924 | 0.2010 | 3.1714 |
| −0.080 | 2.49×10¹⁹ | 5.6616 | 0.3617 | −1.4957 | 1.0520 | 0.4299 | 6.7908 |
| −0.060 | 5.33×10¹⁹ | 11.9202 | 0.7491 | −3.1738 | 2.2124 | 0.9055 | 14.3431 |

Between those rows, the 1.0×10¹⁷ holes per cm³ of a net doping of 10¹⁷ have this σ/τ, in the same unit:

```
    0.022990     0.001491    -0.006033
    0.001491     0.004278     0.001746
   -0.006033     0.001746     0.027502
```

Dividing by ne²/mₑ = 0.2818, also in that unit, gives 1/m in 1/mₑ:

```
    0.08158     0.00529    -0.02141
    0.00529     0.01518     0.00619
   -0.02141     0.00619     0.09760
```

Its principal masses are 8.9 along (−0.57, 0.02, 0.82), 15 along [1 0 1] and over 30 along (−0.11, 0.99, −0.10). The conductivity mass of grains side by side is their harmonic mean, 15.4 mₑ. The Fermi level lies 0.223 eV from the edge, inside the gap, where one parabolic band of free electrons would hold 4.50×10¹⁵ per cm³. The density-of-states mass is therefore (1.00×10¹⁷/4.50×10¹⁵)^(2/3) = 7.90 mₑ.

With four different tenths of the k-points left out of the fit, though never the two at the edges, the conductivity mass is 15.36, 15.43, 15.47 and 15.48. Its largest change, 0.080 mₑ, is taken as the error from the sampling.

For electrons at 300 K, BoltzTraP2 returned these densities and conductivities, with σ/τ in 10¹⁶ S/(m s):

| Fermi level into the band (eV) | Electrons per cm³ | xx | xy | xz | yy | yz | zz |
| --- | --- | --- | --- | --- | --- | --- | --- |
| −0.260 | 1.05×10¹⁶ | 0.0059 | −0.0045 | −0.0018 | 0.0197 | 0.0043 | 0.0062 |
| −0.240 | 2.29×10¹⁶ | 0.0127 | −0.0097 | −0.0040 | 0.0426 | 0.0094 | 0.0135 |
| −0.220 | 4.95×10¹⁶ | 0.0275 | −0.0211 | −0.0086 | 0.0924 | 0.0204 | 0.0293 |
| −0.200 | 1.07×10¹⁷ | 0.0596 | −0.0457 | −0.0186 | 0.2002 | 0.0443 | 0.0635 |
| −0.180 | 2.33×10¹⁷ | 0.1292 | −0.0990 | −0.0404 | 0.4338 | 0.0959 | 0.1377 |
| −0.160 | 5.04×10¹⁷ | 0.2799 | −0.2144 | −0.0875 | 0.9399 | 0.2079 | 0.2984 |
| −0.140 | 1.09×10¹⁸ | 0.6061 | −0.4641 | −0.1894 | 2.0349 | 0.4500 | 0.6460 |
| −0.120 | 2.36×10¹⁸ | 1.3107 | −1.0029 | −0.4094 | 4.4000 | 0.9731 | 1.3970 |
| −0.100 | 5.09×10¹⁸ | 2.8269 | −2.1597 | −0.8824 | 9.4866 | 2.0983 | 3.0128 |
| −0.080 | 1.09×10¹⁹ | 6.0621 | −4.6159 | −1.8899 | 20.3287 | 4.4975 | 6.4592 |
| −0.060 | 2.32×10¹⁹ | 12.8462 | −9.7127 | −3.9939 | 43.0133 | 9.5202 | 13.6800 |
| −0.040 | 4.80×10¹⁹ | 26.5832 | −19.8131 | −8.2212 | 88.7503 | 19.6593 | 28.2741 |
| −0.020 | 9.55×10¹⁹ | 52.6553 | −38.1856 | −16.1318 | 174.9180 | 38.7993 | 55.8551 |

Between those rows, the 1.0×10¹⁷ electrons per cm³ of a net doping of 10¹⁷ have this σ/τ, in the same unit:

```
    0.0555    -0.0425    -0.0174
   -0.0425     0.1865     0.0412
   -0.0174     0.0412     0.0592
```

Dividing by ne²/mₑ = 0.2818, also in that unit, gives 1/m in 1/mₑ:

```
    0.197    -0.151    -0.062
   -0.151     0.662     0.146
   -0.062     0.146     0.210
```

Its principal masses are 1.3 along (−0.28, 0.92, 0.28), 5.7 along [−2 −1 2] and 7.1 along [1 0 1]. The conductivity mass of grains side by side is their harmonic mean, 2.81 mₑ. The Fermi level lies 0.202 eV from the edge, inside the gap, where one parabolic band of free electrons would hold 1.02×10¹⁶ per cm³. The density-of-states mass is therefore (1.00×10¹⁷/1.02×10¹⁶)^(2/3) = 4.58 mₑ.

With four different tenths of the k-points left out of the fit, though never the two at the edges, the conductivity mass is 2.804, 2.786, 2.791 and 2.794. Its largest change, 0.021 mₑ, is taken as the error from the sampling. BoltzTraP2's four fits and sums, for both carriers, took 16 s on 4 CPUs (Intel Xeon).

Hotter carriers reach further from the edge, where a band is no longer a parabola and other valleys begin:

| Carriers | T (K) | Lightest | Middle | Heaviest | Conductivity mass | Density-of-states mass |
| --- | --- | --- | --- | --- | --- | --- |
| holes | 300 | 8.89 | 14.7 | over 30 | 15.4 | 7.90 |
| holes | 600 | 18.6 | over 30 | over 30 | over 30 | 7.55 |
| holes | 900 | 29.8 | over 30 | over 30 | over 30 | 6.87 |
| electrons | 300 | 1.33 | 5.68 | 7.12 | 2.81 | 4.58 |
| electrons | 600 | 1.89 | 7.45 | 10.1 | 3.93 | 4.10 |
| electrons | 900 | 2.60 | 9.94 | 14.1 | 5.39 | 3.77 |

### The undoped crystal

A band holds carriers as N = 2(m kT/2πħ²)^(3/2) levels at its edge would, with m the density-of-states mass above. Heat then excites nᵢ = √(N_c N_v) exp(−E_g/2kT) of each kind. The gap is 5.225 + 3.758 = 8.983 eV, with the correction from the dielectric-dependent hybrid of r²SCAN, and is kept at its value for atoms at rest. Hybrids differ in how much exact exchange they mix in, and so in the gap. In the calculation of this polymorph's optics, HSE06 widens it by 6.263 − 5.237 = 1.026 eV. That would multiply nᵢ at 300 K by exp((3.758 − 1.026) eV/2kT), which is about 8.9×10²², and shows how uncertain nᵢ is.

| T (K) | N_c (per cm³) | N_v (per cm³) | E_g/2kT | nᵢ (per cm³) | Fermi level above the valence top (eV) |
| --- | --- | --- | --- | --- | --- |
| 300 | 2.46×10²⁰ | 5.58×10²⁰ | 173.73 | 1.31×10⁻⁵⁵ | 4.502 |
| 600 | 5.90×10²⁰ | 1.47×10²¹ | 86.87 | 1.75×10⁻¹⁷ | 4.515 |
| 900 | 9.54×10²⁰ | 2.35×10²¹ | 57.91 | 1.06×10⁻⁴ | 4.526 |

### Limits

A mass's error bar is its largest change when a tenth of the k-points is left out of the fit. That covers the sampling alone, and not the functional or the model. Along [−2 −1 2] and [1 0 1] the electrons' mass is over 3, so their motion that way would be by hopping, and band transport's values along it aren't to be believed. Spin–orbit coupling is left out of S4, though heavy elements make up much of a band edge in the run that relaxed the cell, so that side's mass is uncertain. No Boltzmann mobility is given for holes. The holes' conductivity mass is over 3 electron masses, so they would go only about an atomic spacing between collisions, and band transport doesn't describe them. No Boltzmann mobility is given for electrons. It would need the static permittivity and the elastic constants of this cell from DFT. Whether the crystal can be doped is a question for its defects.

## Thermoelectric transport in Ge2Bi3Sb3F32 (S4)

The bands are VASP's, in r²SCAN, with a Hubbard U where the polymorph has one.

The values are those of state S4, which stands for the polymorph. The bands, and any rates of scattering, are those of the calculation of the carriers.

### From the bands alone

The Seebeck coefficient S is the mean entropy that a carrier takes with it, over its charge. It depends on how the time between collisions changes with energy, and not on its size, so with few carriers, all of one kind, the bands nearly settle it. Rigid bands are filled to each doping. Two simple models show how much it hangs on the scattering: one time for all carriers, and a rate in proportion to the density of states, as sound waves give. σ/τ is the conductivity for each second of that one time. A mean S is tr(σS)/tr σ, in which each direction counts by its conductivity, so off-diagonal terms can put it outside the three entries shown. The second model's rate can turn the sign of S, which is that model's doing and no prediction. Where heat excites about as many carriers as the doping gives, electrons and holes cancel in S, which then hangs on the gap and on the ratio of their times.

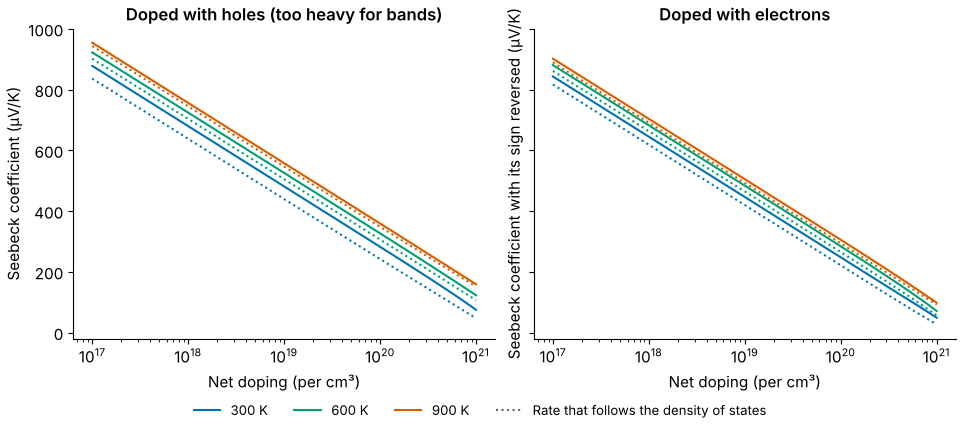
The Seebeck coefficient of Ge2Bi3Sb3F32 (S4) from its bands alone, for grains side by side. Solid lines give every carrier the same time between collisions, and dotted ones a rate of scattering in proportion to the density of states. Where the carriers are too heavy for bands, the values are only formal.

With holes, which are too heavy for band transport, so that these are formal values, BoltzTraP2's sums give the following, with S in μV/K:

| T (K) | Net doping per cm³ | Fermi level into the band (eV) | S xx | S yy | S zz | Mean S | Mean S in the second model | σ/τ (S/(m s)) |
| --- | --- | --- | --- | --- | --- | --- | --- | --- |
| 300 | 10¹⁷ | −0.223 | +869 | +895 | +881 | +878 | +836 | 1.83×10¹⁴ |
| 300 | 3×10¹⁷ | −0.195 | +774 | +800 | +786 | +783 | +742 | 5.48×10¹⁴ |
| 300 | 10¹⁸ | −0.163 | +671 | +697 | +683 | +680 | +638 | 1.82×10¹⁵ |
| 300 | 3×10¹⁸ | −0.135 | +576 | +602 | +588 | +585 | +543 | 5.47×10¹⁵ |
| 300 | 10¹⁹ | −0.104 | +472 | +499 | +484 | +481 | +440 | 1.82×10¹⁶ |
| 300 | 3×10¹⁹ | −0.075 | +377 | +405 | +389 | +386 | +345 | 5.40×10¹⁶ |
| 300 | 10²⁰ | −0.043 | +273 | +303 | +285 | +282 | +242 | 1.74×10¹⁷ |
| 300 | 3×10²⁰ | −0.012 | +175 | +215 | +188 | +186 | +149 | 4.78×10¹⁷ |
| 300 | 10²¹ | +0.029 | +60 | +133 | +73 | +75 | +47 | 1.16×10¹⁸ |
| 600 | 10¹⁷ | −0.496 | +915 | +971 | +916 | +922 | +902 | 8.57×10¹³ |
| 600 | 3×10¹⁷ | −0.439 | +820 | +877 | +822 | +828 | +807 | 2.57×10¹⁴ |
| 600 | 10¹⁸ | −0.377 | +717 | +773 | +718 | +724 | +703 | 8.56×10¹⁴ |
| 600 | 3×10¹⁸ | −0.320 | +622 | +679 | +623 | +629 | +609 | 2.57×10¹⁵ |
| 600 | 10¹⁹ | −0.258 | +518 | +575 | +519 | +526 | +505 | 8.54×10¹⁵ |
| 600 | 3×10¹⁹ | −0.201 | +423 | +480 | +424 | +431 | +410 | 2.55×10¹⁶ |
| 600 | 10²⁰ | −0.138 | +319 | +377 | +320 | +327 | +306 | 8.32×10¹⁶ |
| 600 | 3×10²⁰ | −0.078 | +223 | +283 | +223 | +231 | +211 | 2.35×10¹⁷ |
| 600 | 10²¹ | −0.006 | +116 | +181 | +112 | +123 | +107 | 6.37×10¹⁷ |
| 900 | 10¹⁷ | −0.781 | +958 | +988 | +943 | +954 | +943 | 5.47×10¹³ |
| 900 | 3×10¹⁷ | −0.695 | +863 | +894 | +849 | +860 | +849 | 1.64×10¹⁴ |
| 900 | 10¹⁸ | −0.602 | +760 | +790 | +745 | +756 | +745 | 5.47×10¹⁴ |
| 900 | 3×10¹⁸ | −0.517 | +665 | +696 | +651 | +661 | +650 | 1.64×10¹⁵ |
| 900 | 10¹⁹ | −0.423 | +561 | +592 | +547 | +558 | +547 | 5.46×10¹⁵ |
| 900 | 3×10¹⁹ | −0.338 | +467 | +497 | +452 | +463 | +452 | 1.63×10¹⁶ |
| 900 | 10²⁰ | −0.243 | +363 | +393 | +348 | +359 | +348 | 5.36×10¹⁶ |
| 900 | 3×10²⁰ | −0.155 | +269 | +298 | +252 | +264 | +254 | 1.54×10¹⁷ |
| 900 | 10²¹ | −0.051 | +168 | +190 | +145 | +159 | +152 | 4.43×10¹⁷ |

With four different tenths of the k-points left out of the fit, the mean S at 300 K and 10¹⁹ holes per cm³ is +480.8, +481.1, +480.9 and +481.2.

With electrons, BoltzTraP2's sums give the following, with S in μV/K:

| T (K) | Net doping per cm³ | Fermi level into the band (eV) | S xx | S yy | S zz | Mean S | Mean S in the second model | σ/τ (S/(m s)) |
| --- | --- | --- | --- | --- | --- | --- | --- | --- |
| 300 | 10¹⁷ | −0.202 | −854 | −849 | −840 | −843 | −817 | 1.00×10¹⁵ |
| 300 | 3×10¹⁷ | −0.173 | −759 | −755 | −746 | −749 | −722 | 3.01×10¹⁵ |
| 300 | 10¹⁸ | −0.142 | −655 | −651 | −642 | −645 | −618 | 1.00×10¹⁶ |
| 300 | 3×10¹⁸ | −0.114 | −560 | −556 | −547 | −550 | −524 | 3.01×10¹⁶ |
| 300 | 10¹⁹ | −0.082 | −457 | −452 | −443 | −446 | −420 | 1.00×10¹⁷ |
| 300 | 3×10¹⁹ | −0.053 | −361 | −358 | −348 | −352 | −325 | 3.00×10¹⁷ |
| 300 | 10²⁰ | −0.019 | −256 | −254 | −243 | −248 | −222 | 9.88×10¹⁷ |
| 300 | 3×10²⁰ | +0.019 | −158 | −160 | −144 | −153 | −127 | 2.84×10¹⁸ |
| 300 | 10²¹ | +0.082 | −44 | −56 | −32 | −49 | −27 | 7.31×10¹⁸ |
| 600 | 10¹⁷ | −0.449 | −882 | −885 | −874 | −881 | −861 | 7.16×10¹⁴ |
| 600 | 3×10¹⁷ | −0.392 | −788 | −790 | −780 | −786 | −767 | 2.15×10¹⁵ |
| 600 | 10¹⁸ | −0.330 | −684 | −686 | −676 | −682 | −663 | 7.16×10¹⁵ |
| 600 | 3×10¹⁸ | −0.273 | −589 | −592 | −581 | −588 | −568 | 2.15×10¹⁶ |
| 600 | 10¹⁹ | −0.210 | −485 | −488 | −477 | −484 | −465 | 7.14×10¹⁶ |
| 600 | 3×10¹⁹ | −0.153 | −390 | −393 | −382 | −389 | −370 | 2.13×10¹⁷ |
| 600 | 10²⁰ | −0.088 | −285 | −288 | −277 | −284 | −265 | 6.96×10¹⁷ |
| 600 | 3×10²⁰ | −0.024 | −187 | −190 | −179 | −186 | −168 | 1.96×10¹⁸ |
| 600 | 10²¹ | +0.065 | −70 | −72 | −67 | −71 | −57 | 5.00×10¹⁸ |
| 900 | 10¹⁷ | −0.711 | −908 | −900 | −904 | −902 | −890 | 5.23×10¹⁴ |
| 900 | 3×10¹⁷ | −0.625 | −813 | −805 | −809 | −807 | −795 | 1.57×10¹⁵ |
| 900 | 10¹⁸ | −0.532 | −710 | −701 | −706 | −704 | −691 | 5.23×10¹⁵ |
| 900 | 3×10¹⁸ | −0.447 | −615 | −607 | −611 | −609 | −597 | 1.57×10¹⁶ |
| 900 | 10¹⁹ | −0.353 | −511 | −503 | −507 | −505 | −493 | 5.21×10¹⁶ |
| 900 | 3×10¹⁹ | −0.267 | −416 | −408 | −412 | −410 | −398 | 1.55×10¹⁷ |
| 900 | 10²⁰ | −0.171 | −312 | −303 | −308 | −306 | −294 | 5.08×10¹⁷ |
| 900 | 3×10²⁰ | −0.079 | −216 | −205 | −213 | −209 | −198 | 1.43×10¹⁸ |
| 900 | 10²¹ | +0.041 | −110 | −89 | −110 | −98 | −92 | 3.78×10¹⁸ |

With four different tenths of the k-points left out of the fit, the mean S at 300 K and 10¹⁹ electrons per cm³ is −445.7, −445.1, −445.3 and −446.2.

### Limits

The error bar on a Seebeck coefficient from the bands alone is its largest change when a tenth of the k-points is left out of the fit. That covers the sampling alone, and not the functional or the model. Along [−2 −1 2] and [1 0 1] the electrons' mass is over 3, so their motion that way would be by hopping, and band transport's values along it aren't to be believed. Spin–orbit coupling is left out of S4, though heavy elements make up much of a band edge in the run that relaxed the cell, so that side's mass is uncertain. No power factor is given for holes. The holes' conductivity mass is over 3 electron masses, so they would go only about an atomic spacing between collisions, and band transport doesn't describe them. No power factor is given for electrons. It would need the static permittivity and the elastic constants of this cell from DFT. The holes are so heavy that they may hop, and the Seebeck coefficient of a band then doesn't apply. The bands are taken as rigid, and as they are at 0 K. Whether the crystal can be doped so far, or survives these temperatures, isn't decided here.
